# Simulated properties of BeXe5Cl12, polymorph S2

The nominal charges in BeXe5Cl12 are Be +2, Xe +2 and Cl -1. A structure search gave the polymorphs and their orderings their names. “The learned potential” is the interatomic potential of that search. Our DFT code, like VASP, is a plane-wave DFT code. These logs supplement a report on the compound, whose other calculations supply the inputs that aren't derived here.

S2, an ordered state, as partly relaxed in r²SCAN+rVV10 with no U, in fractional coordinates:
P1; a 5.216, b 13.899, c 18.070, α 99.3, β 93.4, γ 98.0
Be 0.676 0.515 0.511
Be 0.173 0.516 0.512
Xe 0.953 0.846 0.605
Xe 0.937 0.079 0.148
Xe 0.457 0.076 0.727
Xe 0.852 0.187 0.418
Xe 0.945 0.380 0.113
Xe 0.428 0.477 0.750
Xe 0.463 0.564 0.274
Xe 0.401 0.950 0.286
Xe 0.893 0.965 0.881
Xe 0.365 0.852 0.036
Cl 0.387 0.408 0.526
Cl 0.893 0.475 0.425
Cl 0.955 0.557 0.598
Cl 0.461 0.624 0.497
Cl 0.546 0.975 0.518
Cl 0.260 0.050 0.494
Cl 0.394 0.461 0.972
Cl 0.534 0.580 0.049
Cl 0.550 0.199 0.945
Cl 0.827 0.334 0.826
Cl 0.067 0.691 0.194
Cl 0.503 0.758 0.716
Cl 0.805 0.693 0.895
Cl 0.797 0.763 0.153
Cl 0.123 0.273 0.866
Cl 0.346 0.161 0.029
Cl 0.215 0.740 0.784
Cl 0.017 0.590 0.918
Cl 0.090 0.742 0.403
Cl 0.815 0.818 0.374
Cl 0.051 0.216 0.647
Cl 0.772 0.293 0.621
Cl 0.561 0.298 0.238
Cl 0.294 0.277 0.312
Be has 4 Cl at 2.02–2.04 Å; Cl–Cl contacts of 2.00–2.01 Å.
By those neighbours, the Be polyhedra share edges with one another and form chains; no two Xe share an anion. All the bonds between cations and anions together form isolated groups and chains.

A calculation below may use another cell or other axes, or relax the structure again.

## Charges and bonding of BeXe5Cl12 in polymorph S2

It is one ordered structure, in space group P1.

Bader's analysis divides space at the surfaces across which the electron density has no gradient, so that each nucleus has a basin. The basins were found in the density of all electrons, rebuilt from the projector-augmented waves, with the weights of Yu and Trinkle in critic2. The smooth valence density was then added up in them, since a grid can't resolve the cusps at the nuclei.

The cell has 36 atoms, and these vectors in Å, which fix the axes x, y and z and all fractional coordinates: a₁ = (5.2155, 0.0104, 0.0242); a₂ = (-1.9678, 13.7582, 0.1737); a₃ = (-1.1348, -3.3414, 17.7217). The density is that of r²SCAN+rVV10 in VASP at 600 eV, on a 4×2×1 mesh of k-points, and is tabulated on a grid of 80×200×270 points.

```
       N       E                     dE             d eps       ncg     rms          rms(c)
DAV:   1    -0.393617669407E+03   -0.39362E+03   -0.62888E+00  2000   0.812E+00    0.391E+00
DAV:   2    -0.393591460408E+03    0.26209E-01   -0.19470E-01  2304   0.113E+00    0.239E+00
DAV:   3    -0.393587374827E+03    0.40856E-02   -0.73604E-02  2232   0.660E-01    0.463E-01
DAV:   4    -0.393587841436E+03   -0.46661E-03   -0.91714E-03  2248   0.255E-01    0.174E-01
DAV:   5    -0.393587575595E+03    0.26584E-03   -0.12032E-03  2296   0.875E-02    0.105E-01
DAV:   6    -0.393587497531E+03    0.78064E-04   -0.26394E-04  2296   0.540E-02    0.285E-02
DAV:   7    -0.393587485990E+03    0.11541E-04   -0.13760E-04  2192   0.333E-02    0.187E-02
DAV:   8    -0.393587477723E+03    0.82676E-05   -0.46819E-05  1896   0.183E-02
   1 F= -.39358748E+03 E0= -.39358748E+03  d E =-.367230E-15
```

This is critic2's table, with the atoms in order of atomic number. Volumes are in bohr³, each of 0.14818 Å³. The last column has the valence electrons in each basin, and the columns cp, ncp and mult, which label the sites, aren't used. Nor are Pop and Lap, the sums of the whole density and its Laplacian, which the cusps spoil.

```
* Integrated atomic properties
# Integrable properties 1 to 4
# Id   cp   ncp   Name  Z   mult     Volume            Pop             Lap          electrons
  1    1    1      Be   4   --   1.26975773E+01  2.30222842E+00  2.98603752E-02  2.99710600E-01
  2    2    2      Be   4   --   1.26898631E+01  2.29098664E+00  4.85023370E-02  2.99746320E-01
  3    3    3      Cl   17  --   2.20302768E+02  1.77364790E+01 -5.59312311E-01  7.84800647E+00
  4    4    4      Cl   17  --   2.27476119E+02  1.78344550E+01  2.25464475E-01  7.85391557E+00
  5    5    5      Cl   17  --   2.26769334E+02  1.74246914E+01  1.10069740E+00  7.85286267E+00
  6    6    6      Cl   17  --   2.21049003E+02  1.84102352E+01 -4.29427157E-01  7.84758847E+00
  7    7    7      Cl   17  --   2.05212144E+02  1.76816945E+01  4.71333533E-03  7.03220552E+00
  8    8    8      Cl   17  --   2.07222053E+02  1.69942512E+01  1.48592645E-01  7.03317483E+00
  9    9    9      Cl   17  --   1.94501188E+02  1.66352260E+01  4.24523397E-01  7.02294791E+00
  10   10   10     Cl   17  --   2.02010843E+02  1.68427215E+01 -8.51819167E-01  7.01784883E+00
  11   11   11     Cl   17  --   1.96566381E+02  1.83511310E+01  1.20541305E-01  7.00452853E+00
  12   12   12     Cl   17  --   1.93195881E+02  1.73401920E+01 -1.51902510E-01  7.03051005E+00
  13   13   13     Cl   17  --   2.02706189E+02  1.68480652E+01 -2.41526819E-01  7.01716072E+00
  14   14   14     Cl   17  --   2.14829407E+02  1.65992290E+01 -1.71814027E+00  7.04754537E+00
  15   15   15     Cl   17  --   2.00475861E+02  1.64465386E+01 -1.04231015E+00  7.02749632E+00
  16   16   16     Cl   17  --   2.01336335E+02  1.65041361E+01  1.69535473E+00  7.02538853E+00
  17   17   17     Cl   17  --   1.92541163E+02  1.66986462E+01  3.58144741E-01  7.01075927E+00
  18   18   18     Cl   17  --   2.15010471E+02  1.68777666E+01 -1.44940115E+00  7.01533019E+00
  19   19   19     Cl   17  --   2.14413520E+02  1.74891814E+01  1.48328235E-01  7.02185288E+00
  20   20   20     Cl   17  --   2.00930873E+02  1.71705209E+01 -7.86840096E-01  6.99481057E+00
  21   21   21     Cl   17  --   2.03421898E+02  1.68552817E+01 -1.74057365E-01  7.02523107E+00
  22   22   22     Cl   17  --   2.04197961E+02  1.69431377E+01  9.53924205E-01  7.02009136E+00
  23   23   23     Cl   17  --   2.07052197E+02  1.70550794E+01  4.32164278E-04  7.01859580E+00
  24   24   24     Cl   17  --   2.03815927E+02  1.67275348E+01  3.84207735E-02  7.02777339E+00
  25   25   25     Cl   17  --   2.14884526E+02  1.67771052E+01 -7.68818677E-01  7.03995938E+00
  26   26   26     Cl   17  --   2.17273569E+02  1.66554342E+01 -1.70681461E+00  7.04464067E+00
  27   27   27     Xe   54  --   3.43105535E+02  5.29795063E+01 -1.57316192E+00  7.93352991E+00
  28   28   28     Xe   54  --   3.70070393E+02  8.41159437E+01  5.84358238E+00  7.95495899E+00
  29   29   29     Xe   54  --   3.64265847E+02  5.23470410E+01  7.66757953E-01  7.96018686E+00
  30   30   30     Xe   54  --   3.40072429E+02  5.23986046E+01  4.15373107E-01  7.92623042E+00
  31   31   31     Xe   54  --   3.62662806E+02  5.20659576E+01 -8.51665248E+00  7.94778926E+00
  32   32   32     Xe   54  --   3.45966520E+02  5.16432667E+01  9.64273658E-01  7.94808492E+00
  33   33   33     Xe   54  --   3.46558788E+02  6.06136562E+01  1.32222797E+00  7.94072508E+00
  34   34   34     Xe   54  --   3.66272000E+02  5.81738285E+01  1.67393445E+00  7.96251471E+00
  35   35   35     Xe   54  --   3.87756060E+02  5.29166015E+01  2.09015625E+00  7.98166223E+00
  36   36   36     Xe   54  --   3.68569211E+02  5.18262520E+01  1.59637878E+00  7.96463658E+00
------------------------------------------------------------------------------------------------
  Sum                            8.60788264E+03  9.84572607E+02  2.03790318E-11  2.52000000E+02
```

critic2 took 15.5 s, reading the grids included, with 16 threads (Intel(R) Xeon(R) Processor @ 2.80GHz).

The basins hold 252.000 of the cell's 252 valence electrons, and fill 1275.56 of its 1275.56 Å³. An atom's charge is the valence count that the calculation gives it, less the electrons N in its basin. Its radius is that of a sphere of the basin's volume.

| Site | Atoms | Fractional position | Valence | N | Charge (e) | Volume (Å³) | Radius (Å) |
| --- | --- | --- | --- | --- | --- | --- | --- |
| Be1 | 1 | 0.676 0.515 0.511 | 2 | 0.300 | +1.700 | 1.88 | 0.77 |
| Be2 | 1 | 0.173 0.516 0.512 | 2 | 0.300 | +1.700 | 1.88 | 0.77 |
| Xe1 | 1 | 0.953 0.846 0.605 | 8 | 7.934 | +0.066 | 50.84 | 2.30 |
| Xe2 | 1 | 0.937 0.079 0.148 | 8 | 7.955 | +0.045 | 54.84 | 2.36 |
| Xe3 | 1 | 0.457 0.076 0.727 | 8 | 7.960 | +0.040 | 53.98 | 2.34 |
| Xe4 | 1 | 0.852 0.187 0.418 | 8 | 7.926 | +0.074 | 50.39 | 2.29 |
| Xe5 | 1 | 0.945 0.380 0.113 | 8 | 7.948 | +0.052 | 53.74 | 2.34 |
| Xe6 | 1 | 0.428 0.477 0.750 | 8 | 7.948 | +0.052 | 51.27 | 2.30 |
| Xe7 | 1 | 0.463 0.564 0.274 | 8 | 7.941 | +0.059 | 51.35 | 2.31 |
| Xe8 | 1 | 0.401 0.950 0.286 | 8 | 7.963 | +0.037 | 54.28 | 2.35 |
| Xe9 | 1 | 0.893 0.965 0.881 | 8 | 7.982 | +0.018 | 57.46 | 2.39 |
| Xe10 | 1 | 0.365 0.852 0.036 | 8 | 7.965 | +0.035 | 54.62 | 2.35 |
| Cl1 | 1 | 0.387 0.408 0.526 | 7 | 7.848 | -0.848 | 32.65 | 1.98 |
| Cl2 | 1 | 0.893 0.475 0.425 | 7 | 7.854 | -0.854 | 33.71 | 2.00 |
| Cl3 | 1 | 0.955 0.557 0.598 | 7 | 7.853 | -0.853 | 33.60 | 2.00 |
| Cl4 | 1 | 0.461 0.624 0.497 | 7 | 7.848 | -0.848 | 32.76 | 1.98 |
| Cl5 | 1 | 0.546 0.975 0.518 | 7 | 7.032 | -0.032 | 30.41 | 1.94 |
| Cl6 | 1 | 0.260 0.050 0.494 | 7 | 7.033 | -0.033 | 30.71 | 1.94 |
| Cl7 | 1 | 0.394 0.461 0.972 | 7 | 7.023 | -0.023 | 28.82 | 1.90 |
| Cl8 | 1 | 0.534 0.580 0.049 | 7 | 7.018 | -0.018 | 29.93 | 1.93 |
| Cl9 | 1 | 0.550 0.199 0.945 | 7 | 7.005 | -0.005 | 29.13 | 1.91 |
| Cl10 | 1 | 0.827 0.334 0.826 | 7 | 7.030 | -0.030 | 28.63 | 1.90 |
| Cl11 | 1 | 0.067 0.691 0.194 | 7 | 7.017 | -0.017 | 30.04 | 1.93 |
| Cl12 | 1 | 0.503 0.758 0.716 | 7 | 7.048 | -0.048 | 31.83 | 1.97 |
| Cl13 | 1 | 0.805 0.693 0.895 | 7 | 7.027 | -0.027 | 29.71 | 1.92 |
| Cl14 | 1 | 0.797 0.763 0.153 | 7 | 7.025 | -0.025 | 29.83 | 1.92 |
| Cl15 | 1 | 0.123 0.273 0.866 | 7 | 7.011 | -0.011 | 28.53 | 1.90 |
| Cl16 | 1 | 0.346 0.161 0.029 | 7 | 7.015 | -0.015 | 31.86 | 1.97 |
| Cl17 | 1 | 0.215 0.740 0.784 | 7 | 7.022 | -0.022 | 31.77 | 1.96 |
| Cl18 | 1 | 0.017 0.590 0.918 | 7 | 6.995 | +0.005 | 29.77 | 1.92 |
| Cl19 | 1 | 0.090 0.742 0.403 | 7 | 7.025 | -0.025 | 30.14 | 1.93 |
| Cl20 | 1 | 0.815 0.818 0.374 | 7 | 7.020 | -0.020 | 30.26 | 1.93 |
| Cl21 | 1 | 0.051 0.216 0.647 | 7 | 7.019 | -0.019 | 30.68 | 1.94 |
| Cl22 | 1 | 0.772 0.293 0.621 | 7 | 7.028 | -0.028 | 30.20 | 1.93 |
| Cl23 | 1 | 0.561 0.298 0.238 | 7 | 7.040 | -0.040 | 31.84 | 1.97 |
| Cl24 | 1 | 0.294 0.277 0.312 | 7 | 7.045 | -0.045 | 32.20 | 1.97 |

For an error bar the charges were found again in r²SCAN with lighter settings: 500 eV, a 2×1×1 mesh, a grid of 64×180×216 points and no rVV10.

```
* Integrated atomic properties
# Integrable properties 1 to 4
# Id   cp   ncp   Name  Z   mult     Volume            Pop             Lap          electrons
  1    1    1      Be   4   --   1.27736319E+01  2.28846568E+00  3.51051111E-02  3.02655614E-01
  2    2    2      Be   4   --   1.27674814E+01  2.29296378E+00  3.39025196E-02  3.02696399E-01
  3    3    3      Cl   17  --   2.20457118E+02  1.72199853E+01 -3.39557898E-01  7.84817556E+00
  4    4    4      Cl   17  --   2.27217108E+02  1.76760162E+01 -9.02659129E-02  7.85101934E+00
  5    5    5      Cl   17  --   2.26453498E+02  2.01312356E+01  1.99149654E-02  7.84984148E+00
  6    6    6      Cl   17  --   2.21226392E+02  1.72135930E+01 -2.02082647E-01  7.84779243E+00
  7    7    7      Cl   17  --   2.05018883E+02  1.71720151E+01  3.80145842E-01  7.03185885E+00
  8    8    8      Cl   17  --   2.07148969E+02  1.66974388E+01 -3.04107112E-02  7.03272234E+00
  9    9    9      Cl   17  --   1.94723164E+02  1.83521781E+01  1.42179395E-01  7.02332307E+00
  10   10   10     Cl   17  --   2.01880830E+02  1.64675596E+01  1.21760905E+00  7.01735368E+00
  11   11   11     Cl   17  --   1.96332704E+02  1.82905206E+01 -2.48990154E-01  7.00321113E+00
  12   12   12     Cl   17  --   1.93150568E+02  1.69050882E+01 -5.11904033E-01  7.03026968E+00
  13   13   13     Cl   17  --   2.02599310E+02  1.67104713E+01 -3.39047995E-01  7.01649507E+00
  14   14   14     Cl   17  --   2.14668891E+02  1.65947430E+01  1.29238087E-01  7.04744387E+00
  15   15   15     Cl   17  --   2.00510678E+02  1.62478827E+01 -2.05166005E-01  7.02753737E+00
  16   16   16     Cl   17  --   2.01351030E+02  1.85837895E+01  8.17234170E-01  7.02544146E+00
  17   17   17     Cl   17  --   1.92538018E+02  2.02293143E+01  8.66682314E-01  7.01122262E+00
  18   18   18     Cl   17  --   2.14974817E+02  1.85517118E+01  8.51406374E-01  7.01448968E+00
  19   19   19     Cl   17  --   2.14024217E+02  1.63775038E+01  2.22539375E-01  7.02096102E+00
  20   20   20     Cl   17  --   2.00904011E+02  1.73244617E+01  4.34684319E-02  6.99418880E+00
  21   21   21     Cl   17  --   2.03490609E+02  1.67747682E+01  2.79522606E-01  7.02498694E+00
  22   22   22     Cl   17  --   2.04096092E+02  1.68492442E+01 -4.07263258E-02  7.01963871E+00
  23   23   23     Cl   17  --   2.06972577E+02  1.76306470E+01 -6.55737339E-01  7.01820440E+00
  24   24   24     Cl   17  --   2.03865862E+02  1.65513441E+01 -1.64797263E-01  7.02763590E+00
  25   25   25     Cl   17  --   2.14583203E+02  1.65149119E+01  1.38621607E-01  7.03927266E+00
  26   26   26     Cl   17  --   2.16998235E+02  1.67677541E+01  4.33208185E-01  7.04379881E+00
  27   27   27     Xe   54  --   3.43375726E+02  5.28448694E+01  1.46703304E-01  7.93429317E+00
  28   28   28     Xe   54  --   3.70323745E+02  5.58561124E+01 -4.34586461E-01  7.95507850E+00
  29   29   29     Xe   54  --   3.64456666E+02  5.32934385E+01 -1.85380468E-01  7.96086303E+00
  30   30   30     Xe   54  --   3.40428420E+02  5.01100119E+01 -3.11541106E-02  7.92696053E+00
  31   31   31     Xe   54  --   3.62737657E+02  4.99434669E+01 -3.32814671E-01  7.94867204E+00
  32   32   32     Xe   54  --   3.46149683E+02  5.29710013E+01  1.39927324E-01  7.94986945E+00
  33   33   33     Xe   54  --   3.46704199E+02  5.06004068E+01 -5.15570384E-01  7.94164354E+00
  34   34   34     Xe   54  --   3.66370242E+02  5.26949224E+01 -8.61124978E-01  7.96287538E+00
  35   35   35     Xe   54  --   3.88173814E+02  5.20127654E+01  4.66994282E-01  7.98256675E+00
  36   36   36     Xe   54  --   3.68434590E+02  5.05973829E+01 -1.17508559E+00  7.96494241E+00
------------------------------------------------------------------------------------------------
  Sum                            8.60788264E+03  9.43339986E+02 -5.27444755E-12  2.52000002E+02
```

critic2 took 10.5 s, reading the grids included, with 16 threads (AMD EPYC).

Then they were found with those settings in the hybrid HSE06.

```
       N       E                     dE             d eps       ncg     rms          rms(c)
DAV:   1    -0.796866727942E+02   -0.79687E+02   -0.59817E+00   608   0.876E+00    0.666E+00
DAV:   2    -0.797279803707E+02   -0.41308E-01   -0.22748E-01   640   0.133E+00    0.547E+00
DAV:   3    -0.797217606030E+02    0.62198E-02   -0.86269E-03   680   0.272E-01    0.420E+00
DAV:   4    -0.797179080267E+02    0.38526E-02   -0.29460E-03   528   0.124E-01    0.315E+00
DAV:   5    -0.797161521030E+02    0.17559E-02   -0.14406E-03   392   0.886E-02    0.236E+00
DAV:   6    -0.797153572053E+02    0.79490E-03   -0.76050E-04   336   0.649E-02    0.175E+00
DAV:   7    -0.797150071684E+02    0.35004E-03   -0.35015E-04   336   0.455E-02    0.130E+00
DAV:   8    -0.797148516761E+02    0.15549E-03   -0.17209E-04   336   0.348E-02    0.971E-01
DAV:   9    -0.797147866838E+02    0.64992E-04   -0.94038E-05   336   0.272E-02    0.722E-01
DAV:  10    -0.797147619732E+02    0.24711E-04   -0.55379E-05   336   0.221E-02    0.536E-01
DAV:  11    -0.797147561874E+02    0.57859E-05   -0.31118E-05   336   0.175E-02    0.398E-01
DAV:  12    -0.797147573083E+02   -0.11209E-05   -0.19059E-05   336   0.143E-02    0.294E-01
DAV:  13    -0.797147609411E+02   -0.36328E-05   -0.11418E-05   336   0.115E-02    0.218E-01
DAV:  14    -0.797147647037E+02   -0.37626E-05   -0.73450E-06   336   0.944E-03
   1 F= -.79714765E+02 E0= -.79714765E+02  d E =-.125385E-21
```

```
* Integrated atomic properties
# Integrable properties 1 to 4
# Id   cp   ncp   Name  Z   mult     Volume            Pop             Lap          electrons
  1    1    1      Be   4   --   1.32326397E+01  2.30505853E+00  3.11821392E-02  3.18763068E-01
  2    2    2      Be   4   --   1.32263204E+01  2.30956571E+00  2.63925147E-02  3.18809623E-01
  3    3    3      Cl   17  --   2.20296212E+02  1.72133471E+01 -3.33907643E-01  7.84024464E+00
  4    4    4      Cl   17  --   2.27022653E+02  1.76676971E+01 -4.54455846E-02  7.84143065E+00
  5    5    5      Cl   17  --   2.26259543E+02  2.01231695E+01  9.40103765E-03  7.84050931E+00
  6    6    6      Cl   17  --   2.21073062E+02  1.72071124E+01 -1.79786255E-01  7.84008968E+00
  7    7    7      Cl   17  --   2.04924213E+02  1.71678632E+01  3.81400676E-01  7.02832098E+00
  8    8    8      Cl   17  --   2.07038054E+02  1.66930334E+01 -3.06120190E-02  7.02887241E+00
  9    9    9      Cl   17  --   1.94697451E+02  1.83517772E+01  7.87525964E-02  7.02285359E+00
  10   10   10     Cl   17  --   2.01609006E+02  1.64609687E+01  1.22239594E+00  7.01065305E+00
  11   11   11     Cl   17  --   1.96507985E+02  1.82943205E+01 -2.26695650E-01  7.00740176E+00
  12   12   12     Cl   17  --   1.93058800E+02  1.69011803E+01 -5.29986349E-01  7.02672932E+00
  13   13   13     Cl   17  --   2.02536509E+02  1.67061984E+01 -3.48663599E-01  7.01236839E+00
  14   14   14     Cl   17  --   2.14488803E+02  1.65890269E+01  1.71790009E-01  7.04192809E+00
  15   15   15     Cl   17  --   2.00567516E+02  1.62485143E+01 -1.86677232E-01  7.02790166E+00
  16   16   16     Cl   17  --   2.01437593E+02  1.85843464E+01  7.97446519E-01  7.02601330E+00
  17   17   17     Cl   17  --   1.92474469E+02  2.02267998E+01  8.74536818E-01  7.00924877E+00
  18   18   18     Cl   17  --   2.14963509E+02  1.85484144E+01  8.58602297E-01  7.01164844E+00
  19   19   19     Cl   17  --   2.13828892E+02  1.63719933E+01  2.21284100E-01  7.01559950E+00
  20   20   20     Cl   17  --   2.00785233E+02  1.73209549E+01  9.44740982E-02  6.99049274E+00
  21   21   21     Cl   17  --   2.03436485E+02  1.67719087E+01  2.68032005E-01  7.02239623E+00
  22   22   22     Cl   17  --   2.04039759E+02  1.68459940E+01 -4.74740690E-02  7.01664561E+00
  23   23   23     Cl   17  --   2.06913504E+02  1.76273751E+01 -6.64842362E-01  7.01521101E+00
  24   24   24     Cl   17  --   2.03805672E+02  1.65482862E+01 -1.82730513E-01  7.02482301E+00
  25   25   25     Cl   17  --   2.14393734E+02  1.65088906E+01  1.20164918E-01  7.03372896E+00
  26   26   26     Cl   17  --   2.16868539E+02  1.67622217E+01  4.24305448E-01  7.03870868E+00
  27   27   27     Xe   54  --   3.43493176E+02  5.28531169E+01  1.66485801E-01  7.94244154E+00
  28   28   28     Xe   54  --   3.70550788E+02  5.58626390E+01 -4.16445071E-01  7.96242371E+00
  29   29   29     Xe   54  --   3.64572211E+02  5.32982486E+01 -1.66667869E-01  7.96636515E+00
  30   30   30     Xe   54  --   3.40563893E+02  5.01193807E+01 -2.72042764E-02  7.93610289E+00
  31   31   31     Xe   54  --   3.62927654E+02  4.99500990E+01 -3.38302558E-01  7.95495313E+00
  32   32   32     Xe   54  --   3.46267877E+02  5.29769458E+01  1.21535204E-01  7.95523871E+00
  33   33   33     Xe   54  --   3.46846545E+02  5.06082107E+01 -5.18067984E-01  7.94871852E+00
  34   34   34     Xe   54  --   3.66490340E+02  5.26992965E+01 -8.90598763E-01  7.96801863E+00
  35   35   35     Xe   54  --   3.88166871E+02  5.20143200E+01  4.49603653E-01  7.98480124E+00
  36   36   36     Xe   54  --   3.68517126E+02  5.06019606E+01 -1.18367798E+00  7.96954568E+00
------------------------------------------------------------------------------------------------
  Sum                            8.60788264E+03  9.43340236E+02  7.92321764E-12  2.52000002E+02
```

The error bar is the root of the sum of the squares of the two changes in each element's mean. It covers the settings and the choice between these two functionals, and not the choice of how to divide space.

| Element | First run (e) | Lighter settings (e) | HSE06 (e) | ± |
| --- | --- | --- | --- | --- |
| Be | +1.700 | +1.697 | +1.681 | 0.016 |
| Xe | +0.048 | +0.047 | +0.041 | 0.006 |
| Cl | -0.162 | -0.161 | -0.157 | 0.004 |

Hirshfeld's rule divides space otherwise. It shares the density at each point among the atoms in proportion to their free, neutral densities, and usually gives smaller charges. Here it was applied to the smooth valence density of the first run.

```
* Integrated atomic properties
# Integrable properties 1 to 4
# Id   cp   ncp   Name  Z   mult     Volume            Pop             Lap          electrons
  1    1    1      Be   4   --   1.05225049E+02  3.87738650E+00  2.49909384E+00  1.87975259E+00
  2    2    2      Be   4   --   1.05555437E+02  3.86630698E+00  2.50071728E+00  1.87998205E+00
  3    3    3      Cl   17  --   1.78047513E+02  1.69615029E+01 -1.23199084E+00  7.07051400E+00
  4    4    4      Cl   17  --   1.86033913E+02  1.70557656E+01 -1.22552710E+00  7.07258602E+00
  5    5    5      Cl   17  --   1.85349988E+02  1.66435307E+01 -1.21496393E+00  7.06901983E+00
  6    6    6      Cl   17  --   1.78197934E+02  1.76350593E+01 -1.24494055E+00  7.06988842E+00
  7    7    7      Cl   17  --   2.03062825E+02  1.76765624E+01 -5.29109533E-02  7.02676223E+00
  8    8    8      Cl   17  --   2.04940781E+02  1.69894111E+01 -4.46459825E-02  7.02801624E+00
  9    9    9      Cl   17  --   1.93108628E+02  1.66239411E+01 -3.51432565E-02  7.01155430E+00
  10   10   10     Cl   17  --   2.01043412E+02  1.68541712E+01  3.82543451E-03  7.02920428E+00
  11   11   11     Cl   17  --   1.97130614E+02  1.83358204E+01 -5.62321627E-02  6.98912689E+00
  12   12   12     Cl   17  --   1.92179553E+02  1.73284465E+01 -6.03927679E-02  7.01851912E+00
  13   13   13     Cl   17  --   2.00846707E+02  1.68500045E+01 -4.77790385E-02  7.01869734E+00
  14   14   14     Cl   17  --   2.10300996E+02  1.65855274E+01 -6.31106143E-02  7.03352875E+00
  15   15   15     Cl   17  --   2.00086044E+02  1.64223824E+01 -6.23560725E-02  7.00318050E+00
  16   16   16     Cl   17  --   1.99805324E+02  1.64838880E+01 -7.35001849E-02  7.00489077E+00
  17   17   17     Cl   17  --   1.90580091E+02  1.66981071E+01 -1.77006316E-02  7.01015466E+00
  18   18   18     Cl   17  --   2.12971545E+02  1.68798569E+01 -3.61631103E-02  7.01704973E+00
  19   19   19     Cl   17  --   2.10283645E+02  1.74939579E+01 -1.45106987E-02  7.02652461E+00
  20   20   20     Cl   17  --   2.00126613E+02  1.71886826E+01  1.53009283E-02  7.01289696E+00
  21   21   21     Cl   17  --   1.99483724E+02  1.68419903E+01 -5.49937451E-02  7.01184608E+00
  22   22   22     Cl   17  --   2.02797601E+02  1.69418520E+01 -3.78090551E-02  7.01854493E+00
  23   23   23     Cl   17  --   2.05630872E+02  1.70554060E+01 -3.59910588E-02  7.01867131E+00
  24   24   24     Cl   17  --   1.99728976E+02  1.67122087E+01 -5.84240523E-02  7.01233857E+00
  25   25   25     Cl   17  --   2.11573037E+02  1.67713299E+01 -5.94235520E-02  7.03380386E+00
  26   26   26     Cl   17  --   2.12031851E+02  1.66438457E+01 -7.00882139E-02  7.03267833E+00
  27   27   27     Xe   54  --   3.45868454E+02  5.29844988E+01  8.73435343E-02  7.93923211E+00
  28   28   28     Xe   54  --   3.73304874E+02  8.41215518E+01  5.35936020E-02  7.96097042E+00
  29   29   29     Xe   54  --   3.67365277E+02  5.23559843E+01  7.45619779E-02  7.96951150E+00
  30   30   30     Xe   54  --   3.43750466E+02  5.24051304E+01  9.42294385E-02  7.93355290E+00
  31   31   31     Xe   54  --   3.66372277E+02  5.20771600E+01  9.35193603E-02  7.95947942E+00
  32   32   32     Xe   54  --   3.47385106E+02  5.16510975E+01  9.80264770E-02  7.95651136E+00
  33   33   33     Xe   54  --   3.48637628E+02  6.06207376E+01  8.92775626E-02  7.94847592E+00
  34   34   34     Xe   54  --   3.68466007E+02  5.81807937E+01  6.60427255E-02  7.96984745E+00
  35   35   35     Xe   54  --   3.89413934E+02  5.29257170E+01  5.95871934E-02  7.99098592E+00
  36   36   36     Xe   54  --   3.71195943E+02  5.18329919E+01  6.34782275E-02  7.97170091E+00
------------------------------------------------------------------------------------------------
  Sum                            8.60788264E+03  9.84572607E+02  1.21072249E-09  2.52000000E+02
```

critic2 took 14.3 s, reading the grids included, with 16 threads (Intel(R) Xeon(R) Processor @ 2.80GHz).

| Element | Valence | Mean N | Hirshfeld charge (e) | Bader charge (e) |
| --- | --- | --- | --- | --- |
| Be | 2 | 1.880 | +0.120 | +1.700 |
| Xe | 8 | 7.960 | +0.040 | +0.048 |
| Cl | 7 | 7.027 | -0.027 | -0.162 |

The nominal charges are oxidation states that were assumed with the composition, and not calculated, so they need not be this structure's. Against them the mean Bader charges are Be +1.70 for +2 (85%), Xe +0.05 for +2 (2%) and Cl -0.16 for -1 (16%).

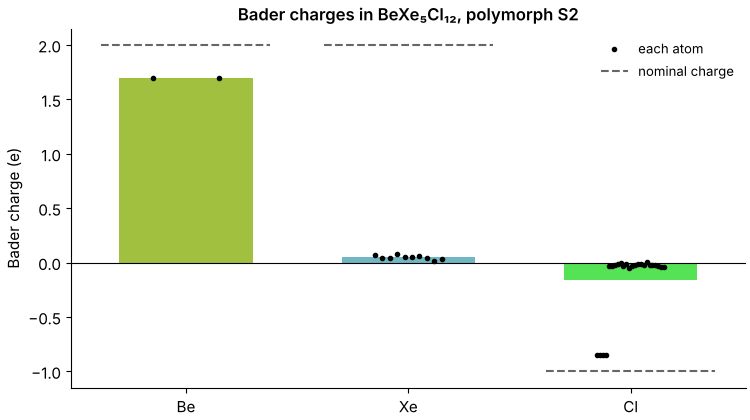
The Bader charge of each atom (dots) and each element's mean (bars), with the assumed nominal charges (dashed).

Neighbours are pairs with no third atom in the sphere that they span, and within 1.2 times either atom's nearest distance, with each distance scaled by the two covalent radii. A contact with under a fifth of the density of the densest one between the same elements is left out, as is one whose line dips twice. Along each pair's straight line the density of all electrons was interpolated, and its least value found. That lies close to the bond critical point of an unbent bond. It is low where closed shells touch, and higher where electrons are shared. Its place divides the distance into two radii.

| Pair | Distance (Å) | In the cell | Least density (e/Å³) | First radius (Å) | Second radius (Å) |
| --- | --- | --- | --- | --- | --- |
| Cl19–Cl20 | 1.997 | 1 | 1.109 | 1.00 | 1.00 |
| Cl21–Cl22 | 1.997 | 1 | 1.109 | 1.00 | 1.00 |
| Cl5–Cl6 | 2.001 | 1 | 1.101 | 1.00 | 1.00 |
| Cl13–Cl18 | 2.002 | 1 | 1.100 | 1.00 | 1.00 |
| Cl16–Cl9 | 2.002 | 1 | 1.099 | 1.00 | 1.00 |
| Cl11–Cl14 | 2.007 | 1 | 1.087 | 1.00 | 1.00 |
| Cl12–Cl17 | 2.008 | 1 | 1.085 | 1.00 | 1.00 |
| Cl23–Cl24 | 2.008 | 1 | 1.085 | 1.00 | 1.00 |
| Cl7–Cl8 | 2.012 | 1 | 1.080 | 1.01 | 1.01 |
| Cl10–Cl15 | 2.012 | 1 | 1.078 | 1.01 | 1.01 |
| Be2–Cl3 | 2.025 | 1 | 0.377 | 0.61 | 1.42 |
| Be1–Cl3 | 2.026 | 1 | 0.375 | 0.61 | 1.42 |
| Be1–Cl2 | 2.027 | 1 | 0.374 | 0.61 | 1.42 |
| Be2–Cl2 | 2.029 | 1 | 0.372 | 0.61 | 1.42 |
| Be1–Cl1 | 2.034 | 1 | 0.367 | 0.61 | 1.42 |
| Be2–Cl4 | 2.034 | 1 | 0.367 | 0.61 | 1.42 |
| Be2–Cl1 | 2.036 | 1 | 0.364 | 0.61 | 1.43 |
| Be1–Cl4 | 2.037 | 1 | 0.363 | 0.61 | 1.43 |
| Xe7–Cl11 | 3.313 | 1 | 0.093 | 1.82 | 1.49 |
| Xe4–Cl24 | 3.327 | 1 | 0.091 | 1.80 | 1.53 |
| Xe2–Cl16 | 3.336 | 1 | 0.089 | 1.83 | 1.50 |
| Xe5–Cl23 | 3.344 | 1 | 0.089 | 1.84 | 1.50 |
| Xe1–Cl12 | 3.403 | 1 | 0.078 | 1.84 | 1.57 |
| Xe4–Cl6 | 3.421 | 1 | 0.075 | 1.85 | 1.57 |
| Xe1–Cl5 | 3.433 | 1 | 0.074 | 1.85 | 1.58 |
| Xe6–Cl10 | 3.450 | 1 | 0.071 | 1.90 | 1.55 |
| Xe3–Cl21 | 3.471 | 1 | 0.068 | 1.91 | 1.56 |
| Xe8–Cl20 | 3.486 | 1 | 0.066 | 1.92 | 1.57 |
| Xe10–Cl14 | 3.493 | 1 | 0.066 | 1.89 | 1.61 |
| Xe5–Cl7 | 3.758 | 1 | 0.047 | 1.95 | 1.80 |
| Xe7–Cl23 | 3.758 | 1 | 0.047 | 1.95 | 1.80 |
| Xe4–Cl22 | 3.789 | 1 | 0.045 | 1.97 | 1.82 |
| Xe9–Cl13 | 3.807 | 1 | 0.040 | 2.02 | 1.79 |
| Xe8–Cl11 | 3.837 | 1 | 0.041 | 2.00 | 1.84 |
| Xe4–Cl6 | 3.840 | 1 | 0.040 | 2.00 | 1.84 |
| Xe1–Cl19 | 3.847 | 1 | 0.040 | 2.00 | 1.85 |
| Xe7–Cl20 | 3.849 | 1 | 0.040 | 2.00 | 1.85 |
| Xe4–Cl24 | 3.851 | 1 | 0.039 | 2.00 | 1.85 |
| Xe1–Cl12 | 3.853 | 1 | 0.039 | 2.00 | 1.85 |
| Xe6–Cl13 | 3.861 | 1 | 0.039 | 2.05 | 1.81 |
| Xe7–Cl11 | 3.870 | 1 | 0.038 | 2.05 | 1.82 |
| Xe6–Cl22 | 3.872 | 1 | 0.036 | 2.05 | 1.82 |
| Xe2–Cl24 | 3.881 | 1 | 0.037 | 2.02 | 1.86 |
| Xe3–Cl5 | 3.881 | 1 | 0.038 | 2.02 | 1.86 |
| Xe8–Cl20 | 3.890 | 1 | 0.037 | 2.06 | 1.83 |
| Xe1–Cl4 | 3.893 | 1 | 0.035 | 2.06 | 1.83 |
| Xe9–Cl16 | 3.893 | 1 | 0.037 | 2.02 | 1.87 |
| Xe7–Cl2 | 3.894 | 1 | 0.034 | 2.06 | 1.83 |
| Xe5–Cl9 | 3.896 | 1 | 0.036 | 2.06 | 1.83 |
| Xe3–Cl21 | 3.900 | 1 | 0.036 | 2.07 | 1.83 |
| Xe1–Cl5 | 3.902 | 1 | 0.036 | 2.03 | 1.87 |
| Xe4–Cl5 | 3.903 | 1 | 0.036 | 2.03 | 1.87 |
| Xe7–Cl19 | 3.912 | 1 | 0.034 | 2.07 | 1.84 |
| Xe6–Cl10 | 3.918 | 1 | 0.035 | 2.08 | 1.84 |
| Xe3–Cl10 | 3.919 | 1 | 0.036 | 2.04 | 1.88 |
| Xe10–Cl13 | 3.925 | 1 | 0.034 | 2.04 | 1.88 |
| Xe10–Cl14 | 3.926 | 1 | 0.034 | 2.08 | 1.85 |
| Xe8–Cl6 | 3.938 | 1 | 0.034 | 2.05 | 1.89 |
| Xe6–Cl17 | 3.940 | 1 | 0.033 | 2.09 | 1.85 |
| Xe1–Cl6 | 3.949 | 1 | 0.033 | 2.09 | 1.86 |
| Xe4–Cl2 | 3.956 | 1 | 0.033 | 2.06 | 1.90 |
| Xe9–Cl17 | 3.962 | 1 | 0.032 | 2.10 | 1.86 |
| Xe9–Cl9 | 3.963 | 1 | 0.033 | 2.10 | 1.86 |
| Xe7–Cl4 | 3.970 | 1 | 0.033 | 2.06 | 1.91 |
| Xe6–Cl3 | 3.978 | 1 | 0.029 | 2.11 | 1.87 |
| Xe6–Cl21 | 3.978 | 1 | 0.032 | 2.11 | 1.87 |
| Xe6–Cl1 | 3.986 | 1 | 0.032 | 2.11 | 1.87 |
| Xe1–Cl3 | 4.000 | 1 | 0.030 | 2.08 | 1.92 |
| Xe3–Cl9 | 4.003 | 1 | 0.029 | 2.12 | 1.88 |
| Xe5–Cl8 | 4.004 | 1 | 0.030 | 2.08 | 1.92 |
| Xe6–Cl15 | 4.006 | 1 | 0.030 | 2.12 | 1.88 |
| Xe1–Cl17 | 4.011 | 1 | 0.029 | 2.09 | 1.93 |
| Xe9–Cl12 | 4.022 | 1 | 0.029 | 2.09 | 1.93 |
| Xe6–Cl12 | 4.023 | 1 | 0.029 | 2.13 | 1.89 |
| Xe10–Cl18 | 4.029 | 1 | 0.028 | 2.14 | 1.89 |
| Xe3–Cl22 | 4.034 | 1 | 0.028 | 2.14 | 1.90 |
| Xe10–Cl8 | 4.036 | 1 | 0.028 | 2.14 | 1.90 |
| Xe3–Cl15 | 4.054 | 1 | 0.027 | 2.15 | 1.91 |
| Xe6–Cl18 | 4.058 | 1 | 0.027 | 2.15 | 1.91 |
| Xe6–Cl7 | 4.064 | 1 | 0.027 | 2.15 | 1.91 |
| Xe8–Cl19 | 4.064 | 1 | 0.027 | 2.15 | 1.91 |
| Xe8–Cl14 | 4.106 | 1 | 0.024 | 2.18 | 1.93 |
| Xe10–Cl13 | 4.112 | 1 | 0.023 | 2.18 | 1.93 |
| Xe10–Cl11 | 4.149 | 1 | 0.024 | 2.20 | 1.95 |
| Xe8–Cl14 | 4.154 | 1 | 0.023 | 2.20 | 1.95 |
| Xe8–Cl5 | 4.167 | 1 | 0.023 | 2.21 | 1.96 |
| Xe1–Xe3 | 4.085 | 1 | 0.039 | 2.04 | 2.04 |
| Xe4–Xe8 | 4.098 | 1 | 0.038 | 2.05 | 2.05 |
| Xe3–Xe9 | 4.120 | 1 | 0.036 | 2.06 | 2.06 |
| Xe5–Xe7 | 4.132 | 1 | 0.036 | 2.07 | 2.07 |
| Xe2–Xe8 | 4.157 | 1 | 0.034 | 2.08 | 2.08 |
| Xe10–Xe2 | 4.196 | 1 | 0.032 | 2.10 | 2.10 |
| Xe10–Xe9 | 4.245 | 1 | 0.029 | 2.12 | 2.12 |
| Xe2–Xe8 | 4.265 | 1 | 0.028 | 2.13 | 2.13 |
| Xe2–Xe5 | 4.328 | 1 | 0.026 | 2.16 | 2.16 |
| Xe10–Xe9 | 4.354 | 1 | 0.024 | 2.18 | 2.18 |
| Xe10–Xe2 | 4.417 | 1 | 0.022 | 2.21 | 2.21 |
| Xe3–Xe9 | 4.461 | 1 | 0.020 | 2.23 | 2.23 |
| Xe10–Xe8 | 4.495 | 1 | 0.019 | 2.25 | 2.25 |

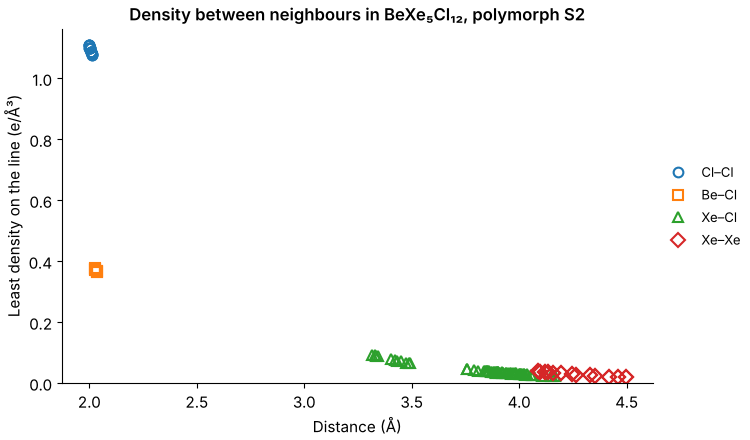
The least electron density on the straight line between each pair of neighbours, against their distance.

This is the density in e/Å³ along the densest contact of each pair of elements, against the share of the way from the first atom to the second.

| Share | Cl–Cl, 2.00 Å | Be–Cl, 2.02 Å | Xe–Cl, 3.31 Å | Xe–Xe, 4.09 Å |
| --- | --- | --- | --- | --- |
| 0.15 | 15.3 | 3.23 | 11.8 | 4.35 |
| 0.20 | 3.94 | 0.995 | 3.02 | 1.4 |
| 0.25 | 2.02 | 0.467 | 1.33 | 0.722 |
| 0.30 | 1.65 | 0.377 | 0.788 | 0.372 |
| 0.35 | 1.44 | 0.409 | 0.474 | 0.184 |
| 0.40 | 1.26 | 0.488 | 0.279 | 0.0908 |
| 0.45 | 1.15 | 0.602 | 0.167 | 0.0498 |
| 0.50 | 1.11 | 0.76 | 0.11 | 0.0386 |
| 0.55 | 1.15 | 0.973 | 0.0931 | 0.0502 |
| 0.60 | 1.26 | 1.25 | 0.117 | 0.0915 |
| 0.65 | 1.43 | 1.58 | 0.201 | 0.185 |
| 0.70 | 1.64 | 1.91 | 0.385 | 0.372 |
| 0.75 | 2.02 | 2.28 | 0.728 | 0.721 |
| 0.80 | 3.93 | 3.9 | 1.24 | 1.39 |
| 0.85 | 15.3 | 14.4 | 1.92 | 4.35 |

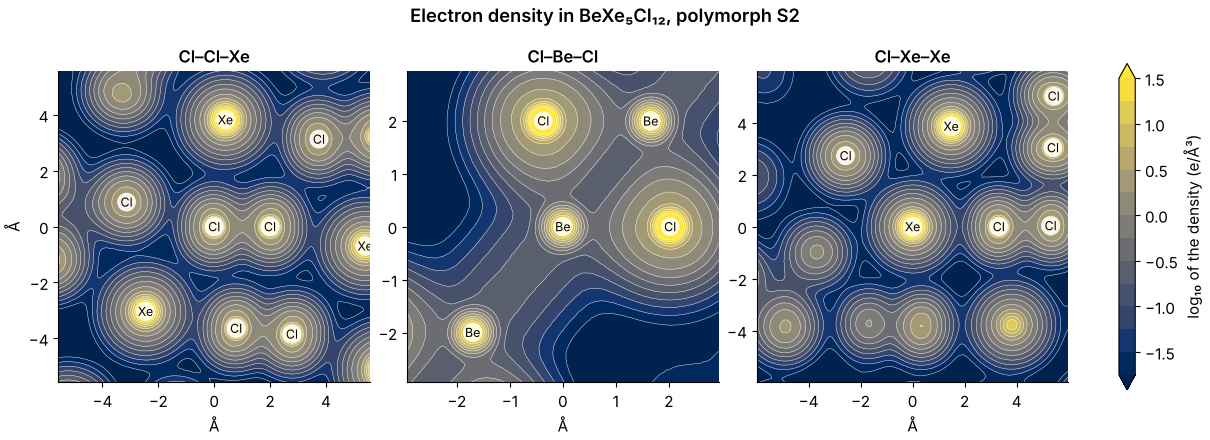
The density of all electrons in planes through Cl–Cl–Xe, Cl–Be–Cl and Cl–Xe–Xe, with contours a quarter of a decade apart. Atoms within 0.35 Å of a plane are labelled.

The electron localisation function, ELF, is near 1 where electrons pair, 0.5 in a uniform gas, and near 0 between closed shells. It was found from the smooth valence orbitals on a grid of 32×84×108 points, so it is only qualitative near a nucleus, and means nothing inside the cores. These are its values along the same lines.

| Share | Cl–Cl | Be–Cl | Xe–Cl | Xe–Xe |
| --- | --- | --- | --- | --- |
| 0.25 | 0.51 | 0.41 | 0.89 | 0.90 |
| 0.30 | 0.64 | 0.65 | 0.90 | 0.86 |
| 0.35 | 0.71 | 0.79 | 0.86 | 0.76 |
| 0.40 | 0.75 | 0.84 | 0.78 | 0.43 |
| 0.45 | 0.76 | 0.87 | 0.52 | 0.08 |
| 0.50 | 0.76 | 0.88 | 0.16 | 0.03 |
| 0.55 | 0.76 | 0.88 | 0.06 | 0.08 |
| 0.60 | 0.74 | 0.88 | 0.09 | 0.44 |
| 0.65 | 0.71 | 0.87 | 0.29 | 0.76 |
| 0.70 | 0.63 | 0.83 | 0.54 | 0.86 |
| 0.75 | 0.50 | 0.75 | 0.67 | 0.90 |

| Pair | Mean ELF where the density is least |
| --- | --- |
| Cl–Cl | 0.75 |
| Be–Cl | 0.64 |
| Xe–Cl | 0.02 |
| Xe–Xe | 0.02 |

Only the outer shell of Be counts in this ELF, which raises it beside that element even where a bond is ionic. A high value there doesn't show covalent bonding.

Its maxima above 0.6 that lie over 0.45 Å from every nucleus mark bonding pairs, lone pairs, or the closed outer shell of an anion or a cation. One this close to a heavy atom can lie inside its core. In a void with almost no density the function is unreliable. Those over 0.5 Å beyond the nearest atom's covalent radius aren't listed. This is the highest beside each site.

| Nearest site | ELF | Fractional position | Distance (Å) | Next nearest | Its distance (Å) |
| --- | --- | --- | --- | --- | --- |
| Cl9 | 0.94 | 0.625 0.250 0.963 | 0.77 | Cl16 | 2.29 |
| Cl15 | 0.94 | 0.219 0.274 0.833 | 0.79 | Cl10 | 2.32 |
| Cl18 | 0.94 | 0.062 0.571 0.880 | 0.76 | Cl13 | 2.29 |
| Cl7 | 0.94 | 0.500 0.464 0.944 | 0.76 | Cl8 | 2.26 |
| Cl16 | 0.94 | 0.375 0.107 0.028 | 0.78 | Cl9 | 2.28 |
| Cl11 | 0.94 | 0.094 0.655 0.157 | 0.79 | Cl14 | 2.31 |
| Cl20 | 0.94 | 0.688 0.786 0.380 | 0.77 | Cl19 | 2.30 |
| Cl14 | 0.94 | 0.875 0.798 0.130 | 0.79 | Cl11 | 2.32 |
| Cl22 | 0.94 | 0.781 0.333 0.657 | 0.78 | Cl21 | 2.28 |
| Cl8 | 0.94 | 0.406 0.595 0.065 | 0.78 | Cl7 | 2.29 |
| Cl21 | 0.94 | 0.969 0.167 0.648 | 0.76 | Cl22 | 2.26 |
| Cl13 | 0.94 | 0.812 0.726 0.935 | 0.80 | Cl18 | 2.28 |
| Cl17 | 0.93 | 0.125 0.774 0.769 | 0.78 | Cl12 | 2.25 |
| Cl6 | 0.93 | 0.281 0.095 0.528 | 0.80 | Cl5 | 2.30 |
| Cl19 | 0.93 | 0.062 0.738 0.444 | 0.78 | Cl20 | 2.28 |
| Cl5 | 0.93 | 0.469 0.929 0.528 | 0.77 | Cl6 | 2.27 |
| Cl23 | 0.93 | 0.656 0.345 0.259 | 0.79 | Cl24 | 2.32 |
| Cl12 | 0.93 | 0.625 0.750 0.741 | 0.79 | Cl17 | 2.32 |
| Cl10 | 0.93 | 0.781 0.298 0.787 | 0.80 | Cl15 | 2.31 |
| Cl24 | 0.93 | 0.188 0.238 0.287 | 0.78 | Cl23 | 2.29 |
| Cl3 | 0.91 | 0.938 0.524 0.630 | 0.79 | Be1 | 2.45 |
| Cl2 | 0.91 | 0.875 0.417 0.407 | 0.82 | Be2 | 2.47 |
| Cl4 | 0.91 | 0.500 0.667 0.528 | 0.75 | Be1 | 2.39 |
| Cl1 | 0.91 | 0.375 0.357 0.500 | 0.77 | Be1 | 2.49 |
| Xe7 | 0.91 | 0.500 0.524 0.231 | 0.93 | Cl23 | 3.22 |
| Xe4 | 0.91 | 0.750 0.143 0.380 | 0.94 | Xe8 | 3.19 |
| Xe1 | 0.91 | 0.031 0.798 0.574 | 0.95 | Cl19 | 3.11 |
| Xe10 | 0.90 | 0.281 0.786 0.019 | 0.95 | Cl18 | 3.10 |
| Xe6 | 0.90 | 0.375 0.524 0.787 | 0.94 | Cl18 | 3.20 |
| Xe2 | 0.90 | 0.938 0.012 0.130 | 0.94 | Cl14 | 3.54 |
| Xe5 | 0.90 | 0.812 0.381 0.074 | 0.95 | Cl7 | 3.21 |
| Xe8 | 0.90 | 0.344 0.905 0.241 | 0.95 | Cl11 | 3.08 |
| Xe3 | 0.90 | 0.312 0.036 0.741 | 0.95 | Xe1 | 3.54 |
| Xe9 | 0.90 | 0.844 0.000 0.926 | 0.94 | Cl9 | 3.33 |

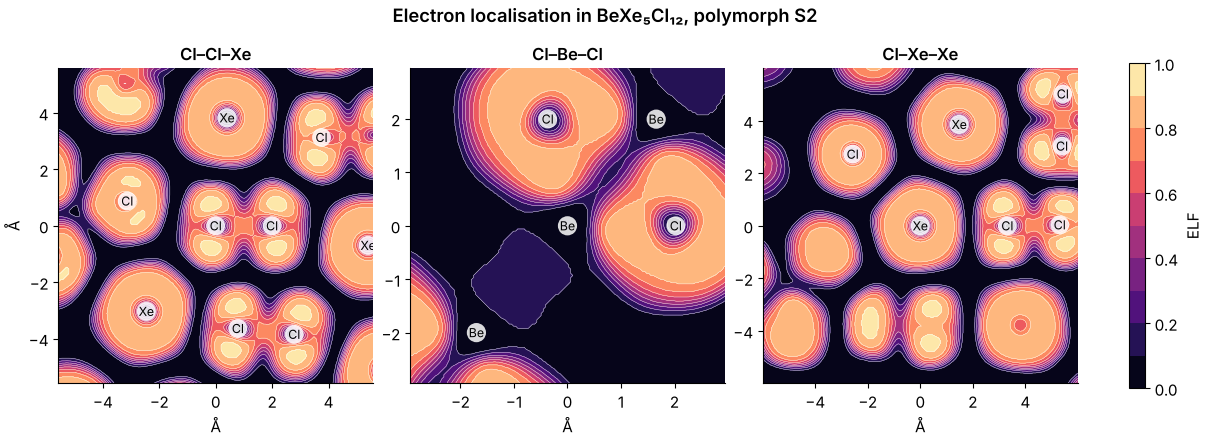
The electron localisation function of the valence electrons in planes through Cl–Cl–Xe, Cl–Be–Cl and Cl–Xe–Xe. Atoms within 0.35 Å of a plane are labelled, and values inside their cores mean nothing. Any specks or ragged edges where the density is low are numerical noise.

VASP averages an electron's electrostatic energy in the smooth density over a small sphere round each nucleus. Between atoms of one element, a lower energy tends to bind the core electrons more tightly. It isn't a core level, which also feels exchange and correlation, and the true shape of the atom's own shells inside its sphere. So calculated core levels can split by more or less. These are VASP's values in eV, with the atoms in order of atomic number.

```
 average (electrostatic) potential at core
       1 -41.1173       2 -41.1136       3-154.1890       4-154.1352       5-154.1184
       6-154.1972       7-154.7681       8-154.7723       9-154.7790      10-154.6229
      11-155.0932      12-154.8032      13-154.8640      14-154.6898      15-154.7967
      16-155.0029      17-154.9824      18-154.9831      19-154.6988      20-154.6890
      21-154.8247      22-154.8269      23-154.7897      24-154.7853      25-154.7768
      26-154.7915      27 -61.1623      28 -61.2270      29 -61.0223      30 -61.2425
      31 -61.0228      32 -60.9398      33 -61.0944      34 -61.1079      35 -60.9263
      36 -61.0684
```

| Site | Energy at the core (eV) | Below the element's mean (eV) | Madelung potential of the Bader charges (V) | Of the nominal charges (V) |
| --- | --- | --- | --- | --- |
| Be1 | -41.117 | 0.00 | -11.64 | -14.04 |
| Be2 | -41.114 | 0.00 | -11.64 | -14.13 |
| Xe1 | -61.162 | +0.08 | -0.68 | -11.22 |
| Xe2 | -61.227 | +0.15 | -0.31 | +1.57 |
| Xe3 | -61.022 | -0.06 | -0.56 | -11.71 |
| Xe4 | -61.242 | +0.16 | -0.61 | -7.75 |
| Xe5 | -61.023 | -0.06 | -0.55 | -13.26 |
| Xe6 | -60.940 | -0.14 | -0.66 | -23.12 |
| Xe7 | -61.094 | +0.01 | -0.46 | -10.63 |
| Xe8 | -61.108 | +0.03 | -0.35 | -2.80 |
| Xe9 | -60.926 | -0.16 | -0.36 | -6.04 |
| Xe10 | -61.068 | -0.01 | -0.40 | -6.00 |
| Cl1 | -154.189 | -0.52 | +12.59 | +13.58 |
| Cl2 | -154.135 | -0.57 | +12.75 | +17.00 |
| Cl3 | -154.118 | -0.59 | +12.67 | +12.50 |
| Cl4 | -154.197 | -0.51 | +12.60 | +14.57 |
| Cl5 | -154.768 | +0.06 | -0.23 | +4.09 |
| Cl6 | -154.772 | +0.06 | -0.20 | +4.59 |
| Cl7 | -154.779 | +0.07 | -0.33 | -11.83 |
| Cl8 | -154.623 | -0.08 | -0.32 | -7.29 |
| Cl9 | -155.093 | +0.39 | -0.31 | -1.07 |
| Cl10 | -154.803 | +0.10 | -0.28 | -9.89 |
| Cl11 | -154.864 | +0.16 | -0.16 | +3.35 |
| Cl12 | -154.690 | -0.02 | -0.08 | +2.96 |
| Cl13 | -154.797 | +0.09 | -0.31 | -5.21 |
| Cl14 | -155.003 | +0.30 | -0.10 | +5.14 |
| Cl15 | -154.982 | +0.27 | -0.42 | -8.72 |
| Cl16 | -154.983 | +0.28 | -0.07 | +8.35 |
| Cl17 | -154.699 | -0.01 | -0.48 | -0.89 |
| Cl18 | -154.689 | -0.02 | -0.60 | -11.57 |
| Cl19 | -154.825 | +0.12 | -0.02 | +3.30 |
| Cl20 | -154.827 | +0.12 | -0.22 | +4.35 |
| Cl21 | -154.790 | +0.08 | -0.35 | -1.80 |
| Cl22 | -154.785 | +0.08 | -0.08 | -1.85 |
| Cl23 | -154.777 | +0.07 | -0.04 | +11.77 |
| Cl24 | -154.792 | +0.08 | +0.10 | +12.10 |

The Madelung potentials are Ewald sums over point charges at the other nuclei. A higher one binds electrons more tightly, but it leaves out the atom's own charge and the shapes of its neighbours, so it need not follow small shifts. Their energy, E = ½ Σ qV, is -1.15 eV per atom with the Bader charges and -4.11 with the nominal ones.

## Local structure and the atoms' vibrations of polymorph S2

The phonons here are calculated in the learned interatomic potential that was used for the structure search.

Total scattering and X-ray absorption fine structure see distances between atoms, blurred by vibration. Neighbours tend to move together, so the blur is less than their separate motions would give. For two atoms joined by the unit vector d, the mean square relative displacement is σ² = d·U₁·d + d·U₂·d − 2⟨(d·u₁)(d·u₂)⟩, where U is an atom's own mean square displacement and the last term is summed over all the phonons with their phases.

### Polymorph S2

The phonons are the learned potential's, from a supercell of 1188 atoms and a mesh of 16×6×4 wave vectors. Distances are those of its static structure, with no thermal expansion.

#### Near contacts

Each row is a set of contacts that symmetry makes equal, in the first shell of its two elements. Two elements are listed if their shortest distance is within 1.25 times the larger of their nearest-neighbour distances. A shell ends at the widest gap in their distances that begins within 1.35 times the shortest. σ² is in Å². The last column is the share of the two atoms' separate motion at 300 K that their moving together removes.

| Pair | Length (Å) | In the primitive cell | σ² at 20 K | σ² at 100 K | σ² at 200 K | σ² at 300 K | σ² at 450 K | σ² at 600 K | Correlation |
| --- | --- | --- | --- | --- | --- | --- | --- | --- | --- |
| Be–Cl | 2.016 | 1 | 0.0044 | 0.0044 | 0.0047 | 0.0054 | 0.0068 | 0.0084 | 94% |
| Be–Cl | 2.017 | 1 | 0.0044 | 0.0044 | 0.0047 | 0.0054 | 0.0068 | 0.0083 | 93% |
| Be–Cl | 2.018 | 1 | 0.0044 | 0.0044 | 0.0048 | 0.0054 | 0.0068 | 0.0084 | 94% |
| Be–Cl | 2.018 | 1 | 0.0044 | 0.0044 | 0.0047 | 0.0054 | 0.0068 | 0.0084 | 93% |
| Be–Cl | 2.021 | 1 | 0.0044 | 0.0045 | 0.0048 | 0.0055 | 0.0069 | 0.0086 | 94% |
| Be–Cl | 2.021 | 1 | 0.0044 | 0.0045 | 0.0048 | 0.0055 | 0.0069 | 0.0086 | 93% |
| Be–Cl | 2.022 | 1 | 0.0044 | 0.0045 | 0.0048 | 0.0055 | 0.0069 | 0.0086 | 94% |
| Be–Cl | 2.022 | 1 | 0.0044 | 0.0045 | 0.0048 | 0.0055 | 0.0069 | 0.0086 | 94% |
| Cl–Cl | 1.989 | 1 | 0.0017 | 0.0017 | 0.0018 | 0.0020 | 0.0024 | 0.0029 | 99% |
| Cl–Cl | 1.989 | 1 | 0.0017 | 0.0017 | 0.0018 | 0.0020 | 0.0024 | 0.0029 | 98% |
| Cl–Cl | 1.989 | 1 | 0.0017 | 0.0017 | 0.0018 | 0.0020 | 0.0024 | 0.0029 | 99% |
| Cl–Cl | 1.990 | 1 | 0.0017 | 0.0017 | 0.0018 | 0.0020 | 0.0024 | 0.0029 | 99% |
| Cl–Cl | 1.991 | 1 | 0.0017 | 0.0017 | 0.0018 | 0.0020 | 0.0024 | 0.0030 | 99% |
| Cl–Cl | 1.991 | 1 | 0.0017 | 0.0017 | 0.0018 | 0.0020 | 0.0024 | 0.0030 | 99% |
| Cl–Cl | 1.991 | 1 | 0.0017 | 0.0017 | 0.0018 | 0.0020 | 0.0024 | 0.0030 | 99% |
| Cl–Cl | 1.991 | 1 | 0.0017 | 0.0017 | 0.0018 | 0.0020 | 0.0024 | 0.0030 | 99% |
| Cl–Cl | 1.992 | 1 | 0.0017 | 0.0017 | 0.0018 | 0.0020 | 0.0024 | 0.0030 | 99% |
| Cl–Cl | 1.993 | 1 | 0.0017 | 0.0017 | 0.0018 | 0.0020 | 0.0024 | 0.0030 | 99% |
| Xe–Cl | 3.505 | 1 | 0.0087 | 0.0246 | 0.0476 | 0.0708 | 0.1058 | 0.1409 | 72% |
| Xe–Cl | 3.516 | 1 | 0.0085 | 0.0239 | 0.0460 | 0.0685 | 0.1024 | 0.1363 | 63% |
| Xe–Cl | 3.565 | 1 | 0.0098 | 0.0291 | 0.0565 | 0.0842 | 0.1260 | 0.1678 | 58% |
| Xe–Cl | 3.577 | 1 | 0.0086 | 0.0237 | 0.0456 | 0.0679 | 0.1014 | 0.1350 | 61% |
| Xe–Cl | 3.582 | 1 | 0.0096 | 0.0289 | 0.0561 | 0.0837 | 0.1251 | 0.1666 | 52% |
| Xe–Cl | 3.587 | 1 | 0.0100 | 0.0301 | 0.0584 | 0.0870 | 0.1301 | 0.1733 | 61% |
| Xe–Cl | 3.631 | 1 | 0.0104 | 0.0322 | 0.0626 | 0.0933 | 0.1396 | 0.1860 | 56% |
| Xe–Cl | 3.676 | 1 | 0.0116 | 0.0381 | 0.0745 | 0.1112 | 0.1664 | 0.2216 | 40% |
| Xe–Cl | 3.693 | 1 | 0.0130 | 0.0450 | 0.0882 | 0.1317 | 0.1972 | 0.2628 | 44% |
| Xe–Cl | 3.703 | 1 | 0.0121 | 0.0403 | 0.0788 | 0.1176 | 0.1760 | 0.2345 | 52% |
| Xe–Cl | 3.715 | 1 | 0.0108 | 0.0338 | 0.0658 | 0.0982 | 0.1469 | 0.1957 | 54% |
| Xe–Cl | 3.801 | 1 | 0.0101 | 0.0288 | 0.0557 | 0.0831 | 0.1242 | 0.1654 | 44% |
| Xe–Cl | 3.802 | 1 | 0.0092 | 0.0215 | 0.0410 | 0.0608 | 0.0909 | 0.1210 | 75% |
| Xe–Cl | 3.812 | 1 | 0.0091 | 0.0211 | 0.0401 | 0.0595 | 0.0888 | 0.1182 | 69% |
| Xe–Cl | 3.824 | 1 | 0.0106 | 0.0266 | 0.0510 | 0.0759 | 0.1135 | 0.1511 | 71% |
| Xe–Cl | 3.840 | 1 | 0.0097 | 0.0236 | 0.0450 | 0.0669 | 0.0999 | 0.1331 | 71% |
| Xe–Cl | 3.853 | 1 | 0.0101 | 0.0251 | 0.0480 | 0.0714 | 0.1067 | 0.1421 | 70% |
| Xe–Cl | 3.867 | 1 | 0.0106 | 0.0272 | 0.0522 | 0.0777 | 0.1161 | 0.1546 | 63% |
| Xe–Cl | 3.884 | 1 | 0.0103 | 0.0260 | 0.0498 | 0.0742 | 0.1109 | 0.1476 | 63% |
| Xe–Cl | 3.904 | 1 | 0.0115 | 0.0323 | 0.0626 | 0.0932 | 0.1395 | 0.1858 | 67% |
| Xe–Cl | 3.904 | 1 | 0.0113 | 0.0301 | 0.0582 | 0.0867 | 0.1296 | 0.1726 | 66% |
| Xe–Cl | 3.909 | 1 | 0.0108 | 0.0300 | 0.0580 | 0.0865 | 0.1293 | 0.1722 | 62% |
| Xe–Cl | 3.912 | 1 | 0.0087 | 0.0249 | 0.0479 | 0.0713 | 0.1066 | 0.1419 | 46% |
| Xe–Cl | 3.918 | 1 | 0.0113 | 0.0310 | 0.0599 | 0.0892 | 0.1334 | 0.1777 | 60% |
| Xe–Cl | 3.918 | 1 | 0.0119 | 0.0334 | 0.0646 | 0.0963 | 0.1440 | 0.1918 | 72% |
| Xe–Cl | 3.918 | 1 | 0.0107 | 0.0281 | 0.0542 | 0.0806 | 0.1206 | 0.1606 | 58% |
| Xe–Cl | 3.926 | 1 | 0.0134 | 0.0439 | 0.0858 | 0.1282 | 0.1919 | 0.2556 | 38% |
| Xe–Cl | 3.927 | 1 | 0.0127 | 0.0358 | 0.0694 | 0.1035 | 0.1548 | 0.2063 | 71% |
| Xe–Cl | 3.932 | 1 | 0.0115 | 0.0308 | 0.0595 | 0.0886 | 0.1325 | 0.1765 | 62% |
| Xe–Cl | 3.932 | 1 | 0.0122 | 0.0339 | 0.0657 | 0.0980 | 0.1466 | 0.1953 | 70% |
| Xe–Cl | 3.936 | 1 | 0.0115 | 0.0312 | 0.0603 | 0.0899 | 0.1344 | 0.1790 | 51% |
| Xe–Cl | 3.941 | 1 | 0.0126 | 0.0355 | 0.0690 | 0.1028 | 0.1538 | 0.2049 | 67% |
| Xe–Cl | 3.944 | 1 | 0.0117 | 0.0318 | 0.0614 | 0.0915 | 0.1369 | 0.1823 | 60% |
| Xe–Cl | 3.947 | 1 | 0.0114 | 0.0310 | 0.0598 | 0.0891 | 0.1333 | 0.1775 | 54% |
| Xe–Cl | 3.952 | 1 | 0.0122 | 0.0343 | 0.0664 | 0.0990 | 0.1481 | 0.1973 | 61% |
| Xe–Cl | 3.952 | 1 | 0.0137 | 0.0452 | 0.0885 | 0.1322 | 0.1980 | 0.2638 | 49% |
| Xe–Cl | 3.955 | 1 | 0.0122 | 0.0340 | 0.0658 | 0.0981 | 0.1467 | 0.1954 | 60% |
| Xe–Cl | 3.963 | 1 | 0.0118 | 0.0326 | 0.0632 | 0.0941 | 0.1408 | 0.1876 | 51% |
| Xe–Cl | 3.964 | 1 | 0.0130 | 0.0376 | 0.0730 | 0.1089 | 0.1630 | 0.2171 | 60% |
| Xe–Cl | 3.965 | 1 | 0.0121 | 0.0345 | 0.0668 | 0.0996 | 0.1490 | 0.1985 | 46% |
| Xe–Cl | 3.969 | 1 | 0.0097 | 0.0294 | 0.0570 | 0.0849 | 0.1269 | 0.1691 | 42% |
| Xe–Cl | 3.973 | 1 | 0.0137 | 0.0406 | 0.0792 | 0.1181 | 0.1768 | 0.2355 | 68% |
| Xe–Cl | 3.987 | 1 | 0.0163 | 0.0579 | 0.1139 | 0.1703 | 0.2551 | 0.3399 | 32% |
| Xe–Cl | 3.990 | 1 | 0.0173 | 0.0585 | 0.1148 | 0.1717 | 0.2571 | 0.3426 | 61% |
| Xe–Cl | 3.993 | 1 | 0.0154 | 0.0483 | 0.0945 | 0.1411 | 0.2113 | 0.2815 | 63% |
| Xe–Cl | 4.001 | 1 | 0.0108 | 0.0314 | 0.0607 | 0.0904 | 0.1352 | 0.1800 | 51% |
| Xe–Cl | 4.005 | 1 | 0.0142 | 0.0438 | 0.0855 | 0.1277 | 0.1911 | 0.2547 | 48% |
| Xe–Cl | 4.008 | 1 | 0.0142 | 0.0430 | 0.0838 | 0.1251 | 0.1872 | 0.2494 | 61% |
| Xe–Cl | 4.013 | 1 | 0.0132 | 0.0398 | 0.0776 | 0.1157 | 0.1732 | 0.2308 | 58% |
| Xe–Cl | 4.015 | 1 | 0.0141 | 0.0433 | 0.0844 | 0.1261 | 0.1887 | 0.2514 | 49% |
| Xe–Cl | 4.019 | 1 | 0.0125 | 0.0374 | 0.0727 | 0.1085 | 0.1623 | 0.2163 | 50% |
| Xe–Cl | 4.022 | 1 | 0.0101 | 0.0280 | 0.0539 | 0.0803 | 0.1201 | 0.1599 | 46% |
| Xe–Cl | 4.022 | 1 | 0.0153 | 0.0478 | 0.0935 | 0.1397 | 0.2091 | 0.2787 | 68% |
| Xe–Cl | 4.023 | 1 | 0.0140 | 0.0458 | 0.0895 | 0.1337 | 0.2002 | 0.2668 | 41% |
| Xe–Cl | 4.034 | 1 | 0.0132 | 0.0397 | 0.0772 | 0.1153 | 0.1725 | 0.2298 | 56% |
| Xe–Cl | 4.034 | 1 | 0.0117 | 0.0343 | 0.0666 | 0.0993 | 0.1485 | 0.1978 | 35% |
| Xe–Cl | 4.034 | 1 | 0.0171 | 0.0611 | 0.1203 | 0.1799 | 0.2695 | 0.3592 | 37% |
| Xe–Cl | 4.047 | 1 | 0.0147 | 0.0458 | 0.0894 | 0.1335 | 0.1999 | 0.2663 | 44% |
| Xe–Cl | 4.048 | 1 | 0.0150 | 0.0469 | 0.0917 | 0.1369 | 0.2050 | 0.2731 | 54% |
| Xe–Cl | 4.049 | 1 | 0.0100 | 0.0312 | 0.0606 | 0.0903 | 0.1350 | 0.1798 | 31% |
| Xe–Cl | 4.054 | 1 | 0.0144 | 0.0446 | 0.0871 | 0.1301 | 0.1948 | 0.2595 | 40% |
| Xe–Cl | 4.056 | 1 | 0.0150 | 0.0469 | 0.0917 | 0.1370 | 0.2051 | 0.2733 | 57% |
| Xe–Cl | 4.058 | 1 | 0.0132 | 0.0422 | 0.0825 | 0.1231 | 0.1843 | 0.2456 | 29% |
| Xe–Cl | 4.060 | 1 | 0.0155 | 0.0494 | 0.0966 | 0.1443 | 0.2161 | 0.2880 | 40% |
| Xe–Cl | 4.064 | 1 | 0.0132 | 0.0412 | 0.0803 | 0.1198 | 0.1794 | 0.2390 | 31% |
| Xe–Cl | 4.064 | 1 | 0.0157 | 0.0504 | 0.0987 | 0.1474 | 0.2207 | 0.2941 | 42% |
| Xe–Cl | 4.066 | 1 | 0.0159 | 0.0530 | 0.1040 | 0.1555 | 0.2328 | 0.3102 | 47% |
| Xe–Cl | 4.070 | 1 | 0.0119 | 0.0369 | 0.0717 | 0.1069 | 0.1600 | 0.2131 | 41% |
| Xe–Cl | 4.071 | 1 | 0.0131 | 0.0390 | 0.0758 | 0.1132 | 0.1693 | 0.2256 | 41% |
| Xe–Cl | 4.088 | 1 | 0.0160 | 0.0516 | 0.1011 | 0.1511 | 0.2262 | 0.3014 | 39% |
| Xe–Cl | 4.088 | 1 | 0.0163 | 0.0533 | 0.1045 | 0.1562 | 0.2339 | 0.3117 | 49% |
| Xe–Cl | 4.089 | 1 | 0.0171 | 0.0574 | 0.1127 | 0.1685 | 0.2523 | 0.3362 | 37% |
| Xe–Cl | 4.094 | 1 | 0.0161 | 0.0526 | 0.1031 | 0.1540 | 0.2307 | 0.3074 | 48% |
| Xe–Cl | 4.098 | 1 | 0.0114 | 0.0380 | 0.0742 | 0.1107 | 0.1656 | 0.2206 | 26% |
| Xe–Cl | 4.099 | 1 | 0.0173 | 0.0621 | 0.1222 | 0.1828 | 0.2738 | 0.3649 | 18% |
| Xe–Cl | 4.099 | 1 | 0.0180 | 0.0653 | 0.1286 | 0.1923 | 0.2881 | 0.3840 | 32% |
| Xe–Cl | 4.114 | 1 | 0.0154 | 0.0495 | 0.0968 | 0.1446 | 0.2166 | 0.2886 | 50% |
| Xe–Cl | 4.115 | 1 | 0.0128 | 0.0410 | 0.0800 | 0.1193 | 0.1786 | 0.2380 | 35% |
| Xe–Cl | 4.126 | 1 | 0.0144 | 0.0462 | 0.0903 | 0.1349 | 0.2019 | 0.2690 | 41% |
| Xe–Cl | 4.132 | 1 | 0.0172 | 0.0585 | 0.1148 | 0.1716 | 0.2571 | 0.3426 | 51% |
| Xe–Cl | 4.132 | 1 | 0.0168 | 0.0560 | 0.1098 | 0.1641 | 0.2458 | 0.3275 | 36% |
| Xe–Cl | 4.150 | 1 | 0.0191 | 0.0670 | 0.1320 | 0.1974 | 0.2957 | 0.3941 | 33% |
| Xe–Cl | 4.174 | 1 | 0.0215 | 0.0786 | 0.1551 | 0.2321 | 0.3477 | 0.4634 | 29% |
| Xe–Cl | 4.189 | 1 | 0.0163 | 0.0547 | 0.1074 | 0.1605 | 0.2403 | 0.3202 | 28% |
| Xe–Cl | 4.191 | 1 | 0.0198 | 0.0698 | 0.1375 | 0.2056 | 0.3081 | 0.4106 | 28% |
| Xe–Cl | 4.198 | 1 | 0.0153 | 0.0496 | 0.0971 | 0.1451 | 0.2173 | 0.2895 | 36% |
| Xe–Cl | 4.202 | 1 | 0.0196 | 0.0705 | 0.1390 | 0.2079 | 0.3114 | 0.4151 | 45% |
| Xe–Cl | 4.252 | 1 | 0.0126 | 0.0435 | 0.0851 | 0.1270 | 0.1901 | 0.2533 | 20% |
| Xe–Cl | 4.261 | 1 | 0.0264 | 0.1033 | 0.2044 | 0.3060 | 0.4586 | 0.6113 | 42% |
| Xe–Cl | 4.289 | 1 | 0.0207 | 0.0783 | 0.1545 | 0.2312 | 0.3464 | 0.4616 | 8% |
| Xe–Cl | 4.321 | 1 | 0.0172 | 0.0668 | 0.1316 | 0.1969 | 0.2949 | 0.3930 | 15% |
| Xe–Cl | 4.327 | 1 | 0.0257 | 0.0997 | 0.1972 | 0.2952 | 0.4424 | 0.5897 | 8% |
| Xe–Cl | 4.379 | 1 | 0.0263 | 0.1011 | 0.2001 | 0.2996 | 0.4489 | 0.5984 | 7% |
| Xe–Cl | 4.418 | 1 | 0.0199 | 0.0743 | 0.1465 | 0.2191 | 0.3283 | 0.4375 | 14% |
| Xe–Cl | 4.435 | 1 | 0.0205 | 0.0775 | 0.1529 | 0.2288 | 0.3429 | 0.4570 | 15% |
| Xe–Cl | 4.477 | 1 | 0.0248 | 0.0963 | 0.1906 | 0.2853 | 0.4275 | 0.5699 | 12% |
| Xe–Cl | 4.520 | 1 | 0.0173 | 0.0668 | 0.1317 | 0.1970 | 0.2951 | 0.3932 | 6% |
| Xe–Cl | 4.528 | 1 | 0.0297 | 0.1203 | 0.2385 | 0.3572 | 0.5354 | 0.7137 | 19% |
| Xe–Cl | 4.559 | 1 | 0.0229 | 0.0898 | 0.1777 | 0.2660 | 0.3986 | 0.5312 | −3% |
| Xe–Cl | 4.560 | 1 | 0.0218 | 0.0825 | 0.1630 | 0.2439 | 0.3655 | 0.4872 | 5% |
| Xe–Cl | 4.630 | 1 | 0.0192 | 0.0764 | 0.1508 | 0.2256 | 0.3381 | 0.4506 | 1% |
| Xe–Xe | 4.104 | 1 | 0.0073 | 0.0239 | 0.0468 | 0.0700 | 0.1048 | 0.1396 | 66% |
| Xe–Xe | 4.146 | 1 | 0.0079 | 0.0268 | 0.0527 | 0.0788 | 0.1181 | 0.1574 | 60% |
| Xe–Xe | 4.147 | 1 | 0.0079 | 0.0267 | 0.0525 | 0.0785 | 0.1175 | 0.1566 | 64% |
| Xe–Xe | 4.158 | 1 | 0.0086 | 0.0301 | 0.0593 | 0.0888 | 0.1330 | 0.1772 | 65% |
| Xe–Xe | 4.200 | 1 | 0.0089 | 0.0317 | 0.0625 | 0.0935 | 0.1400 | 0.1866 | 59% |
| Xe–Xe | 4.218 | 1 | 0.0096 | 0.0348 | 0.0688 | 0.1029 | 0.1541 | 0.2054 | 66% |
| Xe–Xe | 4.223 | 1 | 0.0098 | 0.0359 | 0.0708 | 0.1060 | 0.1588 | 0.2117 | 64% |
| Xe–Xe | 4.241 | 1 | 0.0099 | 0.0362 | 0.0716 | 0.1071 | 0.1605 | 0.2139 | 61% |
| Xe–Xe | 4.415 | 1 | 0.0135 | 0.0541 | 0.1073 | 0.1607 | 0.2409 | 0.3211 | 35% |
| Xe–Xe | 4.436 | 1 | 0.0206 | 0.0891 | 0.1774 | 0.2658 | 0.3985 | 0.5313 | 51% |
| Xe–Xe | 4.520 | 1 | 0.0162 | 0.0672 | 0.1335 | 0.2001 | 0.2999 | 0.3998 | 22% |
| Xe–Xe | 4.545 | 1 | 0.0164 | 0.0685 | 0.1361 | 0.2039 | 0.3056 | 0.4074 | 20% |
| Xe–Xe | 4.593 | 1 | 0.0288 | 0.1298 | 0.2587 | 0.3879 | 0.5816 | 0.7754 | 36% |
| Xe–Xe | 4.613 | 1 | 0.0200 | 0.0860 | 0.1710 | 0.2563 | 0.3842 | 0.5122 | 20% |
| Xe–Xe | 4.787 | 1 | 0.0196 | 0.0840 | 0.1671 | 0.2504 | 0.3754 | 0.5005 | 11% |
| Xe–Xe | 4.796 | 1 | 0.0229 | 0.1009 | 0.2008 | 0.3010 | 0.4513 | 0.6016 | 3% |
| Xe–Xe | 4.844 | 1 | 0.0252 | 0.1124 | 0.2240 | 0.3357 | 0.5034 | 0.6711 | −9% |

Where a shell is narrow, a measurement sees its thermal σ² and the static variance of its lengths added together. By kind, and split at any gap of over 0.2 Å, these are:

| Pair | Contacts in the primitive cell | Mean length (Å) | Static variance (Å²) | Thermal σ² at 20 K (Å²) | At 300 K | Range of lengths (Å) | Range of σ² at 300 K |
| --- | --- | --- | --- | --- | --- | --- | --- |
| Be–Cl | 8 | 2.019 | 0.0000 | 0.0044 | 0.0055 | 2.016 to 2.022 | 0.0054 to 0.0055 |
| Cl–Cl | 10 | 1.991 | 0.0000 | 0.0017 | 0.0020 | 1.989 to 1.993 | 0.0020 to 0.0020 |
| Xe–Cl | 101 | 4.022 | 0.0505 | 0.0143 | 0.1362 | 3.505 to 4.630 | 0.0595 to 0.3572 |
| Xe–Xe | 17 | 4.411 | 0.0603 | 0.0149 | 0.1816 | 4.104 to 4.844 | 0.0700 to 0.3879 |

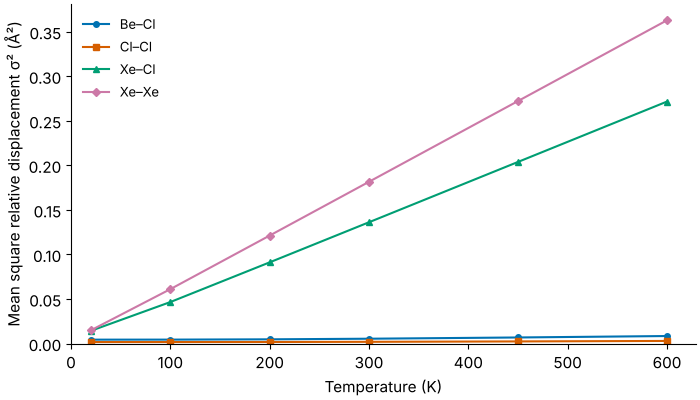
The mean σ² of each kind of near contact in S2. A stiff bond has a small value that rises slowly.

#### Pair distribution

Every pair within 13.5 Å adds a Gaussian of variance σ² at its distance. With ρᵢⱼ(r) the pairs of two elements per Å and per atom, each counted from both of its atoms, ρ the atoms per Å³ and w an element's weight, G(r) = Σ wᵢ·wⱼ·ρᵢⱼ(r)/(⟨w⟩²·r) − 4πr·ρ. Here ρ = 1/36.495. For X-rays w is taken as the atomic number, and for neutrons it is the natural element's scattering length in pymatgen's table. At 300 K, in 1/Å²:

| r (Å) | X-rays | neutrons |
| --- | --- | --- |
| 1.20 | −0.41 | −0.41 |
| 1.30 | −0.45 | −0.45 |
| 1.40 | −0.48 | −0.48 |
| 1.50 | −0.52 | −0.52 |
| 1.60 | −0.55 | −0.55 |
| 1.70 | −0.59 | −0.59 |
| 1.80 | −0.62 | −0.60 |
| 1.90 | −0.49 | 0.18 |
| 2.00 | 0.42 | 3.94 |
| 2.10 | −0.61 | 0.14 |
| 2.20 | −0.75 | −0.69 |
| 2.30 | −0.79 | −0.79 |
| 2.40 | −0.82 | −0.79 |
| 2.50 | −0.85 | −0.74 |
| 2.60 | −0.88 | −0.70 |
| 2.70 | −0.90 | −0.79 |
| 2.80 | −0.91 | −0.83 |
| 2.90 | −0.89 | −0.78 |
| 3.00 | −0.82 | −0.58 |
| 3.10 | −0.68 | −0.25 |
| 3.20 | −0.55 | −0.10 |
| 3.30 | −0.28 | 0.34 |
| 3.40 | 0.04 | 0.74 |
| 3.50 | 0.30 | 0.75 |
| 3.60 | 0.58 | 0.69 |
| 3.70 | 0.92 | 0.76 |
| 3.80 | 1.23 | 0.82 |
| 3.90 | 1.44 | 0.83 |
| 4.00 | 1.52 | 0.82 |
| 4.10 | 1.44 | 0.81 |
| 4.20 | 1.23 | 0.65 |
| 4.30 | 0.92 | 0.29 |
| 4.40 | 0.58 | −0.06 |
| 4.50 | 0.28 | −0.27 |
| 4.60 | 0.04 | −0.36 |
| 4.70 | −0.12 | −0.38 |
| 4.80 | −0.21 | −0.33 |
| 4.90 | −0.24 | −0.23 |
| 5.00 | −0.23 | −0.09 |
| 5.10 | −0.20 | 0.05 |
| 5.20 | −0.17 | 0.13 |
| 5.30 | −0.17 | 0.08 |
| 5.40 | −0.20 | −0.03 |
| 5.50 | −0.28 | −0.15 |
| 5.60 | −0.38 | −0.28 |
| 5.70 | −0.50 | −0.37 |
| 5.80 | −0.59 | −0.42 |
| 5.90 | −0.63 | −0.39 |
| 6.00 | −0.62 | −0.32 |
| 6.10 | −0.57 | −0.30 |
| 6.20 | −0.50 | −0.31 |
| 6.30 | −0.39 | −0.26 |
| 6.40 | −0.24 | −0.13 |
| 6.50 | −0.09 | 0.03 |
| 6.60 | 0.05 | 0.19 |
| 6.70 | 0.17 | 0.28 |
| 6.80 | 0.25 | 0.30 |
| 6.90 | 0.31 | 0.29 |
| 7.00 | 0.35 | 0.29 |
| 7.10 | 0.38 | 0.31 |
| 7.20 | 0.39 | 0.32 |
| 7.30 | 0.40 | 0.33 |
| 7.40 | 0.41 | 0.33 |
| 7.50 | 0.41 | 0.32 |
| 7.60 | 0.40 | 0.32 |
| 7.70 | 0.39 | 0.33 |
| 7.80 | 0.38 | 0.32 |
| 7.90 | 0.35 | 0.31 |
| 8.00 | 0.30 | 0.27 |

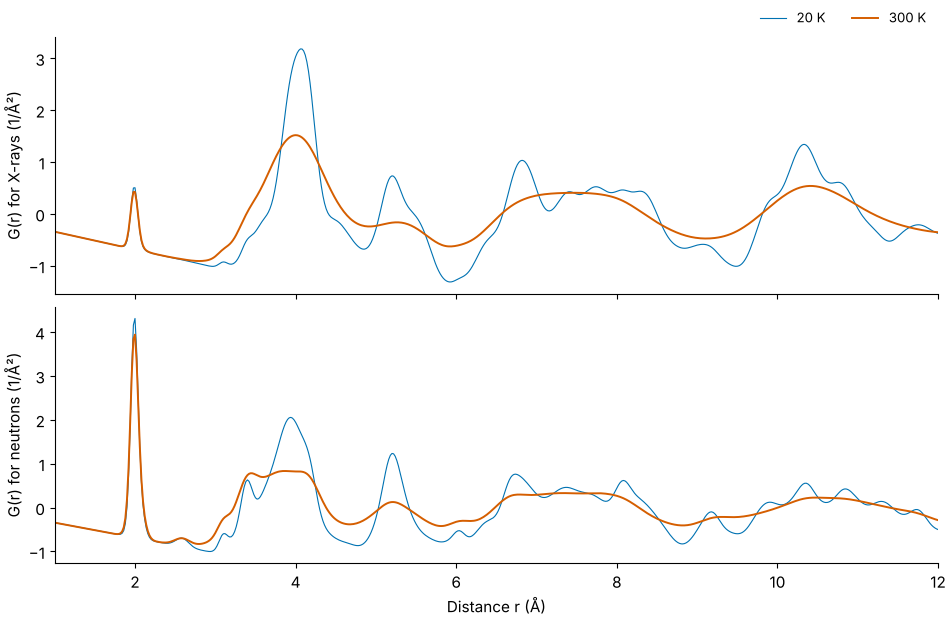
The reduced pair distribution function of S2 at 20 and 300 K, weighted for X-rays and for neutrons. The peaks' widths come from harmonic vibration alone, with no instrument's blur.

#### Kinetic energies and isotopes

An atom's kinetic energy K is half of its share of every mode's energy, and its mean force constant is its mass times its mean square angular frequency. K exceeds the classical 3kT/2 by an amount that, when hot, goes as the force constant over the mass, so among one element's sites the stiffest draws the heavy isotopes most. Modes too soft to count elsewhere are given their classical energy here. For a nominal isotope one unit heavier than the element's mean mass m, whether or not it has one, ln β = (K/kT − 3/2)/(m + 1), to first order in the mass. For the first site below at 300 K that is (58.253/25.852 − 1.5)/(9.01 + 1) = 75.24×10⁻³. Between two phases at equilibrium the difference of their 1000 ln β is the vibrational part of the fractionation, per thousand. In the heaviest elements the nucleus's size matters more.

| Element | Atoms | Nearest neighbour (Å) | K at 20 K (meV) | K at 300 K | K at 600 K | Force constant (N/m) | 1000 ln β at 300 K | At 600 K |
| --- | --- | --- | --- | --- | --- | --- | --- | --- |
| Be | 1 | 2.017 | 48.018 | 58.253 | 88.204 | 157 | 75.24 | 20.57 |
| Be | 1 | 2.016 | 48.047 | 58.274 | 88.217 | 158 | 75.32 | 20.59 |
| Cl | 1 | 2.021 | 17.566 | 42.516 | 79.507 | 111 | 3.97 | 1.04 |
| Cl | 1 | 2.018 | 17.576 | 42.552 | 79.528 | 113 | 4.00 | 1.05 |
| Cl | 1 | 2.016 | 17.584 | 42.562 | 79.534 | 113 | 4.02 | 1.05 |
| Cl | 1 | 2.021 | 17.479 | 42.507 | 79.503 | 111 | 3.96 | 1.03 |
| Cl | 1 | 1.989 | 13.210 | 42.450 | 79.534 | 114 | 3.90 | 1.05 |
| Cl | 1 | 1.989 | 13.147 | 42.438 | 79.527 | 114 | 3.88 | 1.05 |
| Cl | 1 | 1.991 | 13.746 | 42.459 | 79.533 | 114 | 3.91 | 1.05 |
| Cl | 1 | 1.991 | 13.857 | 42.486 | 79.547 | 115 | 3.94 | 1.06 |
| Cl | 1 | 1.991 | 12.873 | 42.387 | 79.499 | 112 | 3.83 | 1.03 |
| Cl | 1 | 1.993 | 13.611 | 42.432 | 79.519 | 113 | 3.88 | 1.04 |
| Cl | 1 | 1.992 | 13.377 | 42.409 | 79.508 | 113 | 3.85 | 1.04 |
| Cl | 1 | 1.991 | 13.103 | 42.404 | 79.507 | 113 | 3.85 | 1.04 |
| Cl | 1 | 1.991 | 13.188 | 42.407 | 79.509 | 113 | 3.85 | 1.04 |
| Cl | 1 | 1.992 | 13.196 | 42.394 | 79.500 | 112 | 3.84 | 1.03 |
| Cl | 1 | 1.993 | 13.277 | 42.394 | 79.499 | 112 | 3.84 | 1.03 |
| Cl | 1 | 1.991 | 12.819 | 42.362 | 79.485 | 111 | 3.80 | 1.02 |
| Cl | 1 | 1.991 | 13.211 | 42.412 | 79.511 | 113 | 3.86 | 1.04 |
| Cl | 1 | 1.991 | 13.428 | 42.443 | 79.527 | 114 | 3.89 | 1.05 |
| Cl | 1 | 1.990 | 13.053 | 42.435 | 79.526 | 114 | 3.88 | 1.05 |
| Cl | 1 | 1.990 | 13.108 | 42.425 | 79.520 | 113 | 3.87 | 1.04 |
| Cl | 1 | 1.989 | 13.061 | 42.423 | 79.520 | 113 | 3.87 | 1.04 |
| Cl | 1 | 1.989 | 13.330 | 42.482 | 79.550 | 115 | 3.93 | 1.06 |
| Cl | 1 | 1.989 | 12.976 | 42.427 | 79.522 | 114 | 3.87 | 1.04 |
| Cl | 1 | 1.989 | 12.814 | 42.421 | 79.520 | 114 | 3.87 | 1.04 |
| Xe | 1 | 3.577 | 3.812 | 38.875 | 77.604 | 10 | 0.03 | 0.01 |
| Xe | 1 | 3.505 | 3.579 | 38.854 | 77.594 | 8 | 0.02 | 0.01 |
| Xe | 1 | 3.676 | 3.669 | 38.861 | 77.598 | 9 | 0.02 | 0.01 |
| Xe | 1 | 3.587 | 3.910 | 38.885 | 77.610 | 11 | 0.03 | 0.01 |
| Xe | 1 | 3.565 | 3.695 | 38.866 | 77.600 | 9 | 0.03 | 0.01 |
| Xe | 1 | 3.582 | 3.927 | 38.885 | 77.609 | 11 | 0.03 | 0.01 |
| Xe | 1 | 3.516 | 3.938 | 38.887 | 77.610 | 11 | 0.03 | 0.01 |
| Xe | 1 | 3.693 | 3.692 | 38.864 | 77.599 | 9 | 0.03 | 0.01 |
| Xe | 1 | 3.904 | 3.480 | 38.847 | 77.590 | 7 | 0.02 | 0.01 |
| Xe | 1 | 3.631 | 3.445 | 38.843 | 77.588 | 7 | 0.02 | 0.00 |

### Limits

As a test, six supercells were drawn from the harmonic phonons' own distribution of displacements, with zero-point motion. This is the rms force that the harmonic constants miss in them, as a share of the whole, at the first of 100, 300 and 600 K where it passes 40%. The test's supercell is smaller than the phonons', and has harmonic constants of its own. A large share need not shift an element's mean frequency much.

| T (K) | All atoms of S2 | Be | Cl | Xe |
| --- | --- | --- | --- | --- |
| 100 | 58% | 25% | 61% | 47% |

The motion is harmonic, so the peaks are symmetric. These values have no error bar of their own. For these phonons DFT's structure of S2 was relaxed afresh in the learned potential, which changed it by 3.0% in volume and up to 0.50 Å in an atom's place. The phonons are those of the result, which can differ from the search's structure too. In S2 58% of the rms force at 100 K isn't harmonic, so its values at that temperature and above are rough. No separate long-range electric term is added to the phonons, so the splitting of longitudinal from transverse optical modes is missing at Γ and rough near it. The Xe–Cl shell has no clear end, as the next distance after 4.630 Å is 4.770 Å. The Xe–Xe shell has no clear end, as the next distance after 4.844 Å is 5.180 Å. A shell ends at the widest gap in its distances that begins within 1.35 times the shortest. For loose contacts a small change of structure can move that end far, so their counts and means can't be compared between polymorphs. The Xe–Cl contacts stop at 4.630 Å, and the next is at 4.770 Å. The Xe–Xe contacts stop at 4.844 Å, and the next is at 5.180 Å.

## Optical properties of BeXe5Cl12 in polymorph S2

It is one ordered structure, in space group P1.

#### Set-up

The cell has 36 atoms, and these vectors in Å, which fix the axes x, y and z and all fractional coordinates: a₁ = (5.2155, 0.0104, 0.0242); a₂ = (-1.9678, 13.7582, 0.1737); a₃ = (-1.1348, -3.3414, 17.7217). The ground state is that of r²SCAN+rVV10 in VASP, at 600 eV on a 4×2×1 mesh, with 252 valence electrons.

```
       N       E                     dE             d eps       ncg     rms          rms(c)
DAV:   1    -0.393617669407E+03   -0.39362E+03   -0.62888E+00  2000   0.812E+00    0.391E+00
DAV:   2    -0.393591460408E+03    0.26209E-01   -0.19470E-01  2304   0.113E+00    0.239E+00
DAV:   3    -0.393587374827E+03    0.40856E-02   -0.73604E-02  2232   0.660E-01    0.463E-01
DAV:   4    -0.393587841435E+03   -0.46661E-03   -0.91714E-03  2248   0.255E-01    0.174E-01
DAV:   5    -0.393587575595E+03    0.26584E-03   -0.12032E-03  2296   0.875E-02    0.105E-01
DAV:   6    -0.393587497531E+03    0.78064E-04   -0.26394E-04  2296   0.540E-02    0.285E-02
DAV:   7    -0.393587485990E+03    0.11541E-04   -0.13760E-04  2192   0.333E-02    0.187E-02
DAV:   8    -0.393587477723E+03    0.82677E-05   -0.46819E-05  1896   0.183E-02
   1 F= -.39358748E+03 E0= -.39358748E+03  d E =-.367230E-15
```

Its density was then held while many empty bands were found on other meshes. ε₂ is the sum of the squared dipoles of all the vertical transitions at each energy, integrated by tetrahedra, and ε₁ follows from it by the Kramers–Kronig relation. This treats electrons and holes as independent, so it has no excitons, no local fields and no transitions that need a phonon. These are the optical run's main settings.

```
ENCUT = 600
NBANDS = 478
ISMEAR = -5
SIGMA = 0.03
METAGGA = R2SCAN
LUSE_VDW = True
BPARAM = 11.95
CPARAM = 0.0093
ICHARG = 11
LOPTICS = True
OMEGAMAX = 120
NEDOS = 12001
CSHIFT = 1e-06
```

#### Convergence

On the 3×2×2 mesh VASP's real part begins with the static tensor:

```
  frequency dependent      REAL DIELECTRIC FUNCTION (independent particle, no local field effects) density-density
     E(ev)        X           Y           Z          XY          YZ          ZX
    0.000000    3.312625    2.984165    2.938875   -0.243608   -0.247335    0.006782
```

On the 6×2×2 mesh VASP's real part begins with the static tensor:

```
  frequency dependent      REAL DIELECTRIC FUNCTION (independent particle, no local field effects) density-density
     E(ev)        X           Y           Z          XY          YZ          ZX
    0.000000    3.186696    2.929515    2.871298   -0.212138   -0.210041    0.026930
```

| Mesh | Distinct points | Bands | Complete to (eV) | Least direct gap (eV) | ε₁(0) along x | Along y | Along z | Mean |
| --- | --- | --- | --- | --- | --- | --- | --- | --- |
| 3×2×2 | 8 | 480 | 24.09 | 2.959 | 3.313 | 2.984 | 2.939 | 3.079 |
| 6×2×2 | 16 | 480 | 24.06 | 2.959 | 3.187 | 2.929 | 2.871 | 2.996 |

A run is complete up to its top band's lowest level, measured from the valence top. VASP rounds the number of bands up to suit its processors, so two meshes can have unlike numbers. The finer mesh is the one used from here on. As a check, the static limit was also summed directly from the dipoles at the mesh's points, as ε = 1 + (8π e²/V) Σ w r²/ΔE, where r² is the squared dipole as a mean over x, y and z, with e² = 14.400 eV Å, V = 1275.56 Å³ and w each point's weight with its spins. That gives 2.974, against 2.996 from VASP. Up to 22 eV, where both runs are complete, this sum is 2.950 on the coarser mesh and 2.951 on the finer. The table shows how this sum and the oscillator strengths build up with the transitions' energy.

| Up to (eV) | ε₁(0) so far | Electrons' worth of strength |
| --- | --- | --- |
| 3 | 1.000 | 0.00 |
| 4 | 1.102 | 1.22 |
| 5 | 1.343 | 5.76 |
| 6 | 1.376 | 6.64 |
| 7 | 1.426 | 8.54 |
| 8 | 1.445 | 9.61 |
| 9 | 1.699 | 26.55 |
| 10 | 1.914 | 44.65 |
| 12 | 2.382 | 96.63 |
| 14 | 2.643 | 136.82 |
| 16 | 2.792 | 167.65 |
| 18 | 2.880 | 190.69 |
| 20 | 2.927 | 206.19 |
| 22 | 2.951 | 216.16 |
| 24 | 2.965 | 222.82 |
| 26 | 2.971 | 226.46 |
| 28 | 2.973 | 227.55 |
| 30 | 2.973 | 227.86 |
| all | 2.974 | 228.51 |

A complete set of bands would give about the cell's 252 electrons, so 23 are missing, all in transitions above 24.06 eV. One electron's strength at the energy ΔE adds (4π e² ħ²/mV)/ΔE² = 1.08 eV²/ΔE² to the static permittivity. So the permittivity here is too low, by at most 23 × 1.08/24.06² = 0.04, and by less as far as those transitions lie higher.

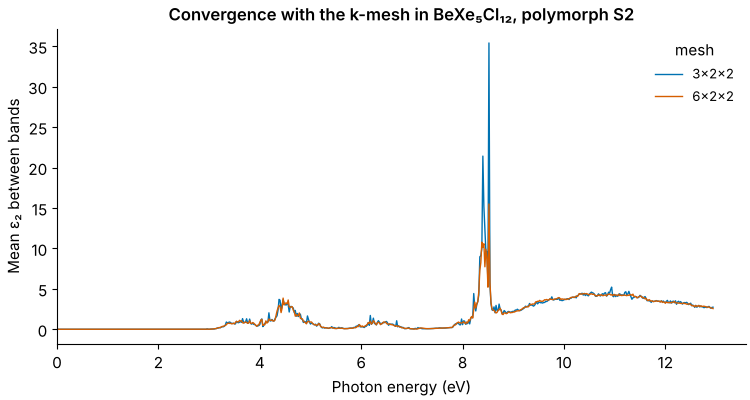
The mean ε₂ of transitions between bands on each k-mesh, as calculated, with no shift and no further smoothing.

#### The gap

The band edges were sought on the finer mesh and in a further run at the held density, at Γ and at the band edges' own points. These are VASP's levels in eV round the gap, where the edges and the least direct gap lie.

```
 k-point    12 :       0.5000    0.0000    0.5000
  band No.  band energies     occupation
    125      -1.6044      2.00000
    126      -1.5782      2.00000
    127       1.3892      0.00000
    128       1.4243      0.00000
 k-point     3 :       0.0000    0.5000    0.5000
  band No.  band energies     occupation
    125      -1.7125      2.00000
    126      -1.6364      2.00000
    127       1.3298      0.00000
    128       1.4353      0.00000
 k-point     1 :       0.3333    0.0000    0.5000
  band No.  band energies     occupation
    125      -1.6591      2.00000
    126      -1.5964      2.00000
    127       1.3627      0.00000
    128       1.4298      0.00000
```

So r²SCAN+rVV10 has the valence top at (0.5, 0, 0.5) and the conduction bottom at (0, 0.5, 0.5), and its gap is 1.3298 − (-1.5782) = 2.908 eV. The least direct gap is 2.959 eV, at (0.333, 0, 0.5).

A semilocal functional tends to make gaps too narrow, so the levels were calculated again in the hybrid HSE06. A gap needs fewer k-points than a spectrum does. It was run at 500 eV on a 3×2×1 mesh, with the band edges' own points added at no weight where the mesh lacks them. r²SCAN was run first with the same settings and no rVV10, to give the starting orbitals and a gap to compare with.

```
 k-point     5 :       0.4000    0.0000    0.5000
  band No.  band energies     occupation
    125      -1.6351      2.00000
    126      -1.5875      2.00000
    127       1.3855      0.00000
    128       1.4345      0.00000
 k-point     6 :       0.0000    0.5000    0.5000
  band No.  band energies     occupation
    125      -1.7134      2.00000
    126      -1.6381      2.00000
    127       1.3404      0.00000
    128       1.4432      0.00000
 k-point     2 :       0.3333    0.0000    0.0000
  band No.  band energies     occupation
    125      -1.6597      2.00000
    126      -1.5995      2.00000
    127       1.3723      0.00000
    128       1.4376      0.00000
```

Its gap is 1.3404 − (-1.5875) = 2.928 eV, and its least direct gap among these few points 2.972 eV. The hybrid then took these settings and cycles.

```
ENCUT = 500
NBANDS = 144
GGA = PE
LHFCALC = True
HFSCREEN = 0.20787
PRECFOCK = Fast
```

```
       N       E                     dE             d eps       ncg     rms          rms(c)
DAV:   1    -0.796933548885E+02   -0.79693E+02   -0.59992E+00  1824   0.876E+00    0.666E+00
DAV:   2    -0.797344147336E+02   -0.41060E-01   -0.22454E-01  1912   0.133E+00    0.547E+00
DAV:   3    -0.797279451417E+02    0.64696E-02   -0.85939E-03  2024   0.274E-01    0.420E+00
DAV:   4    -0.797240035076E+02    0.39416E-02   -0.30668E-03  1592   0.127E-01    0.315E+00
DAV:   5    -0.797222134254E+02    0.17901E-02   -0.14380E-03  1144   0.897E-02    0.236E+00
DAV:   6    -0.797214037932E+02    0.80963E-03   -0.80884E-04  1008   0.665E-02    0.175E+00
DAV:   7    -0.797210461444E+02    0.35765E-03   -0.34757E-04  1008   0.462E-02
   1 F= -.79721046E+02 E0= -.79721046E+02  d E =-.984416E-24
```

These are its levels at every point that was run.

```
 k-point     1 :       0.0000    0.0000    0.0000
  band No.  band energies     occupation
    125      -2.3732      2.00000
    126      -2.3097      2.00000
    127       1.9741      0.00000
    128       2.0571      0.00000
 k-point     2 :       0.3333    0.0000    0.0000
  band No.  band energies     occupation
    125      -2.3160      2.00000
    126      -2.2541      2.00000
    127       2.0010      0.00000
    128       2.0511      0.00000
 k-point     3 :       0.0000    0.5000    0.0000
  band No.  band energies     occupation
    125      -2.3462      2.00000
    126      -2.3197      2.00000
    127       1.9727      0.00000
    128       2.0582      0.00000
 k-point     4 :       0.3333    0.5000    0.0000
  band No.  band energies     occupation
    125      -2.3307      2.00000
    126      -2.2575      2.00000
    127       1.9970      0.00000
    128       2.0535      0.00000
 k-point     5 :       0.4000    0.0000    0.5000
  band No.  band energies     occupation
    125      -2.2914      2.00000
    126      -2.2394      2.00000
    127       2.0163      0.00000
    128       2.0477      0.00000
 k-point     6 :       0.0000    0.5000    0.5000
  band No.  band energies     occupation
    125      -2.3766      2.00000
    126      -2.2980      2.00000
    127       1.9721      0.00000
    128       2.0581      0.00000
```

The valence top lies at (0.4, 0, 0.5) and the conduction bottom at (0, 0.5, 0.5), so the gap is 1.9721 − (-2.2394) = 4.212 eV. Among these points the least direct gap is 4.255 eV, at (0.333, 0.5, 0). At the same settings the hybrid thus changes the gap by +1.284 eV. Those settings, with no rVV10, a lower cutoff and fewer points, take the gap from r²SCAN+rVV10's 2.908 to 2.928 eV, which no error bar here covers. Against the gap of the spectrum's own bands, HSE06's lies 4.2115 − 2.9080 = 1.3035 eV higher. Moving all their empty levels up by that puts their least direct gap at 2.959 + 1.303 = 4.26 eV.

For an error bar both were run again on a 2×1×1 mesh. First r²SCAN, then HSE06:

```
 k-point     2 :       0.5000    0.0000    0.0000
  band No.  band energies     occupation
    125      -1.6023      2.00000
    126      -1.5791      2.00000
    127       1.3945      0.00000
    128       1.4334      0.00000
 k-point     4 :       0.0000    0.5000    0.5000
  band No.  band energies     occupation
    125      -1.7117      2.00000
    126      -1.6369      2.00000
    127       1.3368      0.00000
    128       1.4440      0.00000
```

```
 k-point     2 :       0.5000    0.0000    0.0000
  band No.  band energies     occupation
    125      -2.2608      2.00000
    126      -2.2291      2.00000
    127       2.0373      0.00000
    128       2.0465      0.00000
 k-point     4 :       0.0000    0.5000    0.5000
  band No.  band energies     occupation
    125      -2.3777      2.00000
    126      -2.2994      2.00000
    127       1.9697      0.00000
    128       2.0597      0.00000
```

Here the gaps are 1.3368 − (-1.5791) = 2.916 eV and 1.9697 − (-2.2291) = 4.199 eV, so the hybrid's change is +1.283 eV. HSE06's gaps on the two meshes differ by |4.2115 − 4.1988| = 0.0127 eV.

Heavy atoms' orbitals make up part of the band edges, so r²SCAN was also run with spinors and spin–orbit coupling, self-consistently on a 3×1×1 mesh with the band edges' own points added. These are the edges without the coupling, and then with it, where each level holds one electron.

```
 k-point     3 :       0.4000    0.0000    0.5000
  band No.  band energies     occupation
    125      -1.6355      2.00000
    126      -1.5876      2.00000
    127       1.3860      0.00000
    128       1.4340      0.00000
 k-point     4 :       0.0000    0.5000    0.5000
  band No.  band energies     occupation
    125      -1.7136      2.00000
    126      -1.6382      2.00000
    127       1.3409      0.00000
    128       1.4427      0.00000
```

```
 k-point     4 :       0.4000    0.0000    0.5000
  band No.  band energies     occupation
    249      -1.6198      1.00000
    250      -1.6085      1.00000
    251      -1.5489      1.00000
    252      -1.5449      1.00000
    253       1.3921      0.00000
    254       1.3940      0.00000
    255       1.4429      0.00000
    256       1.4443      0.00000
 k-point     5 :       0.0000    0.5000    0.5000
  band No.  band energies     occupation
    249      -1.6937      1.00000
    250      -1.6937      1.00000
    251      -1.6220      1.00000
    252      -1.6220      1.00000
    253       1.3476      0.00000
    254       1.3476      0.00000
    255       1.4525      0.00000
    256       1.4525      0.00000
```

The gap goes from 1.3409 − (-1.5876) = 2.928 eV to 1.3476 − (-1.5449) = 2.893 eV, a change of -0.036 eV. Added to HSE06's gap, that gives 4.18 eV. The spectrum below leaves the coupling out.

#### Which transitions are allowed

A transition's oscillator strength along an axis is f = ΔE |r|² / (ħ²/2m), with r the dipole between its two states, read from VASP's file WAVEDER. It is added up over degenerate levels, for one spin. ħ²/2m is 3.810 eV Å². Here and below, physical constants are CODATA's. V1 is the highest filled band and C1 the lowest empty one. Here a transition counts as allowed if f reaches 0.05 along some axis, as forbidden if it stays under 0.001, and as weak in between. These are the lowest at the points of the further run, among those from at most the 11 highest filled bands to at most the 7 lowest empty ones, with r²SCAN+rVV10's own energies.

At (0.333, 0, 0.5):

| ΔE (eV) | From | To | r² along x, y, z (Å²) | f along x | f along y | f along z | Kind |
| --- | --- | --- | --- | --- | --- | --- | --- |
| 2.959 | V1 (Cl p 90% and Xe p 10%) | C1 (Cl p 86%) | 0.0004, 0.0003, 0.0007 | 0.0003 | 0.0002 | 0.0005 | forbidden |
| 3.022 | V2 (Cl p 93%) | C1 (Cl p 86%) | 0.0001, 0.0002, 0.0001 | 0.0000 | 0.0001 | 0.0001 | forbidden |
| 3.026 | V1 (Cl p 90% and Xe p 10%) | C2 (Cl p 83%) | 0.0010, 0.0005, 0.0003 | 0.0008 | 0.0004 | 0.0003 | forbidden |
| 3.051 | V3 (Cl p 93%) | C1 (Cl p 86%) | 0.0005, 0.0003, 0.0005 | 0.0004 | 0.0002 | 0.0004 | forbidden |
| 3.078 | V4 (Cl p 90%) | C1 (Cl p 86%) | 0.0002, 0.0010, 0.0006 | 0.0002 | 0.0008 | 0.0005 | forbidden |
| 3.089 | V2 (Cl p 93%) | C2 (Cl p 83%) | 0.0016, 0.0001, 0.0012 | 0.0013 | 0.0001 | 0.0010 | weak |
| 3.094 | V1 (Cl p 90% and Xe p 10%) | C3 (Cl p 89%) | 0.0010, 0.0001, 0.0002 | 0.0008 | 0.0001 | 0.0002 | forbidden |
| 3.119 | V3 (Cl p 93%) | C2 (Cl p 83%) | 0.0003, 0.0001, 0.0008 | 0.0002 | 0.0001 | 0.0006 | forbidden |
| 3.123 | V1 (Cl p 90% and Xe p 10%) | C4 (Cl p 86%) | 0.0028, 0.0014, 0.0033 | 0.0023 | 0.0012 | 0.0027 | weak |
| 3.128 | V5 (Cl p 92%) | C1 (Cl p 86%) | 0.0002, 0.0012, 0.0024 | 0.0002 | 0.0010 | 0.0020 | weak |
| 3.145 | V4 (Cl p 90%) | C2 (Cl p 83%) | 0.0002, 0.0004, 0.0008 | 0.0002 | 0.0003 | 0.0007 | forbidden |
| 3.151 | V6 (Cl p 92%) | C1 (Cl p 86%) | 0.0007, 0.0007, 0.0022 | 0.0006 | 0.0006 | 0.0019 | weak |

At (0.4, 0, 0.5):

| ΔE (eV) | From | To | r² along x, y, z (Å²) | f along x | f along y | f along z | Kind |
| --- | --- | --- | --- | --- | --- | --- | --- |
| 2.961 | V1 (Cl p 89% and Xe p 11%) | C1 (Cl p 86%) | 0.0003, 0.0001, 0.0010 | 0.0002 | 0.0001 | 0.0008 | forbidden |
| 3.008 | V2 (Cl p 91%) | C1 (Cl p 86%) | 0.0003, 0.0002, 0.0003 | 0.0002 | 0.0002 | 0.0002 | forbidden |
| 3.012 | V1 (Cl p 89% and Xe p 11%) | C2 (Cl p 83%) | 0.0013, 0.0005, 0.0010 | 0.0010 | 0.0004 | 0.0008 | weak |
| 3.032 | V3 (Cl p 90%) | C1 (Cl p 86%) | 0.0007, 0.0002, 0.0003 | 0.0006 | 0.0002 | 0.0003 | forbidden |
| 3.059 | V2 (Cl p 91%) | C2 (Cl p 83%) | 0.0002, 0.0000, 0.0001 | 0.0002 | 0.0000 | 0.0001 | forbidden |
| 3.061 | V1 (Cl p 89% and Xe p 11%) | C3 (Cl p 88%) | 0.0010, 0.0001, 0.0002 | 0.0008 | 0.0001 | 0.0001 | forbidden |
| 3.066 | V4 (Cl p 94%) | C1 (Cl p 86%) | 0.0001, 0.0005, 0.0000 | 0.0001 | 0.0004 | 0.0000 | forbidden |
| 3.082 | V3 (Cl p 90%) | C2 (Cl p 83%) | 0.0007, 0.0001, 0.0021 | 0.0006 | 0.0001 | 0.0017 | weak |
| 3.100 | V1 (Cl p 89% and Xe p 11%) | C4 (Cl p 85%) | 0.0019, 0.0021, 0.0059 | 0.0015 | 0.0017 | 0.0048 | weak |
| 3.108 | V2 (Cl p 91%) | C3 (Cl p 88%) | 0.0010, 0.0008, 0.0001 | 0.0008 | 0.0006 | 0.0001 | forbidden |
| 3.117 | V4 (Cl p 94%) | C2 (Cl p 83%) | 0.0001, 0.0004, 0.0004 | 0.0000 | 0.0003 | 0.0003 | forbidden |
| 3.117 | V5 (Cl p 93%) | C1 (Cl p 86%) | 0.0000, 0.0004, 0.0014 | 0.0000 | 0.0003 | 0.0011 | weak |

At (0, 0.5, 0.5):

| ΔE (eV) | From | To | r² along x, y, z (Å²) | f along x | f along y | f along z | Kind |
| --- | --- | --- | --- | --- | --- | --- | --- |
| 2.966 | V1 (Cl p 94%) | C1 (Cl p 86%) | 0.0000, 0.0011, 0.0026 | 0.0000 | 0.0008 | 0.0020 | weak |
| 3.042 | V2 (Cl p 93%) | C1 (Cl p 86%) | 0.0000, 0.0007, 0.0001 | 0.0000 | 0.0006 | 0.0000 | forbidden |
| 3.072 | V1 (Cl p 94%) | C2 (Cl p 84%) | 0.0000, 0.0000, 0.0000 | 0.0000 | 0.0000 | 0.0000 | forbidden |
| 3.078 | V3 (Cl p 94%) | C1 (Cl p 86%) | 0.0003, 0.0016, 0.0009 | 0.0003 | 0.0013 | 0.0008 | weak |
| 3.143 | V4 (Cl p 94%) | C1 (Cl p 86%) | 0.0001, 0.0001, 0.0000 | 0.0000 | 0.0001 | 0.0000 | forbidden |
| 3.148 | V2 (Cl p 93%) | C2 (Cl p 84%) | 0.0006, 0.0000, 0.0014 | 0.0005 | 0.0000 | 0.0011 | weak |
| 3.171 | V5 (Cl p 95%) | C1 (Cl p 86%) | 0.0001, 0.0001, 0.0010 | 0.0001 | 0.0000 | 0.0008 | forbidden |
| 3.175 | V6 (Cl p 91%) | C1 (Cl p 86%) | 0.0002, 0.0013, 0.0019 | 0.0001 | 0.0010 | 0.0016 | weak |
| 3.183 | V3 (Cl p 94%) | C2 (Cl p 84%) | 0.0027, 0.0002, 0.0016 | 0.0023 | 0.0002 | 0.0013 | weak |
| 3.188 | V1 (Cl p 94%) | C3 (Cl p 89%) | 0.0002, 0.0006, 0.0018 | 0.0002 | 0.0005 | 0.0015 | weak |
| 3.198 | V1 (Cl p 94%) | C4 (Cl p 85%) | 0.0085, 0.0029, 0.0121 | 0.0072 | 0.0024 | 0.0102 | weak |
| 3.205 | V1 (Cl p 94%) | C5 (Cl p 86%) | 0.0037, 0.0024, 0.0007 | 0.0031 | 0.0020 | 0.0006 | weak |

At Γ:

| ΔE (eV) | From | To | r² along x, y, z (Å²) | f along x | f along y | f along z | Kind |
| --- | --- | --- | --- | --- | --- | --- | --- |
| 2.976 | V1 (Cl p 96%) | C1 (Cl p 86%) | 0.0001, 0.0027, 0.0006 | 0.0000 | 0.0021 | 0.0005 | weak |
| 3.042 | V2 (Cl p 91%) | C1 (Cl p 86%) | 0.0000, 0.0003, 0.0000 | 0.0000 | 0.0002 | 0.0000 | forbidden |
| 3.066 | V3 (Cl p 93%) | C1 (Cl p 86%) | 0.0001, 0.0001, 0.0007 | 0.0001 | 0.0001 | 0.0005 | forbidden |
| 3.080 | V1 (Cl p 96%) | C2 (Cl p 84%) | 0.0000, 0.0002, 0.0000 | 0.0000 | 0.0001 | 0.0000 | forbidden |
| 3.145 | V2 (Cl p 91%) | C2 (Cl p 84%) | 0.0001, 0.0002, 0.0011 | 0.0001 | 0.0001 | 0.0009 | forbidden |
| 3.146 | V4 (Cl p 93%) | C1 (Cl p 86%) | 0.0001, 0.0004, 0.0002 | 0.0001 | 0.0003 | 0.0002 | forbidden |
| 3.165 | V5 (Cl p 92%) | C1 (Cl p 86%) | 0.0000, 0.0016, 0.0006 | 0.0000 | 0.0014 | 0.0005 | weak |
| 3.170 | V3 (Cl p 93%) | C2 (Cl p 84%) | 0.0029, 0.0003, 0.0017 | 0.0024 | 0.0002 | 0.0014 | weak |
| 3.196 | V6 (Cl p 94%) | C1 (Cl p 86%) | 0.0001, 0.0006, 0.0000 | 0.0001 | 0.0005 | 0.0000 | forbidden |
| 3.202 | V1 (Cl p 96%) | C3 (Cl p 89%) | 0.0001, 0.0003, 0.0009 | 0.0001 | 0.0002 | 0.0007 | forbidden |
| 3.203 | V7 (Cl p 91%) | C1 (Cl p 86%) | 0.0000, 0.0006, 0.0020 | 0.0000 | 0.0005 | 0.0017 | weak |
| 3.208 | V1 (Cl p 96%) | C4 (Cl p 84%) | 0.0057, 0.0021, 0.0039 | 0.0048 | 0.0018 | 0.0033 | weak |

The lowest transition, at (0.333, 0, 0.5), goes from Cl p 90% and Xe p 10% to Cl p 86%. It is forbidden. None of the transitions listed is allowed.

#### The spectrum

These are rows of VASP's imaginary part, every 0.1 eV and then every 0.5, on the 6×2×2 mesh, from just under the gap, before any shift.

```
  frequency dependent IMAGINARY DIELECTRIC FUNCTION (independent particle, no local field effects) density-density
     E(ev)      X         Y         Z        XY        YZ        ZX
    2.700000    0.000000    0.000000    0.000000    0.000000    0.000000    0.000000
    2.800000    0.000000    0.000000    0.000000    0.000000    0.000000    0.000000
    2.900000    0.000000    0.000000    0.000000    0.000000    0.000000    0.000000
    3.000000    0.002241    0.004643    0.002445    0.001479   -0.001793   -0.000207
    3.100000    0.045934    0.029095    0.086122   -0.010513    0.009304   -0.010571
    3.200000    0.242908    0.165531    0.274703    0.045027   -0.116682   -0.125193
    3.300000    0.471896    0.404900    0.310380   -0.135863   -0.186053   -0.001811
    3.400000    0.861350    0.568692    0.612336   -0.154161   -0.290044    0.005920
    3.500000    0.814506    0.518040    0.624712   -0.143991   -0.180652    0.073858
    3.600000    1.440164    0.850263    1.060407   -0.200229   -0.143714    0.484419
    3.700000    1.074076    0.844579    0.612546   -0.345189   -0.176538    0.238889
    3.800000    1.068848    1.283373    1.280409    0.160736    0.599818    0.546719
    3.900000    0.664434    0.695201    0.587577   -0.117743    0.221088    0.182802
    4.000000    0.649368    0.541751    0.462364   -0.325662   -0.231493    0.309350
    4.100000    0.441510    0.405586    0.402414   -0.002626   -0.208284    0.033941
    4.200000    0.956131    0.688857    0.614520   -0.221041   -0.533308    0.108557
    4.300000    1.263854    1.077179    0.898565   -0.549627   -0.751042    0.230655
    4.400000    3.791266    2.772162    1.642464   -2.383271   -1.788720    1.343524
    4.500000    3.489781    2.465513    2.849835   -0.088433   -2.078535   -0.853820
    4.600000    3.888967    1.839399    1.635923   -0.795594   -1.370086   -0.335040
    4.700000    1.844347    1.197801    0.987578   -0.726240   -0.767460    0.094867
    4.800000    1.787616    1.199714    0.881083   -0.600414   -0.735313   -0.009095
    4.900000    1.291422    0.913512    0.529577   -0.546977   -0.474711    0.122542
    5.000000    1.079318    0.811134    0.817703   -0.094194   -0.550678   -0.262892
    5.100000    0.607099    0.550351    0.405643   -0.149152   -0.247442   -0.113341
    5.200000    0.396897    0.429598    0.214918   -0.177316   -0.025193    0.080364
    5.300000    0.298608    0.165358    0.176978   -0.092266   -0.071914   -0.101623
    5.400000    0.227941    0.270373    0.133894   -0.169063   -0.083197    0.091064
    5.500000    0.085069    0.083433    0.060270   -0.060240   -0.044182    0.011896
    5.600000    0.179121    0.131910    0.065763   -0.128530   -0.055525    0.045714
    5.700000    0.127655    0.043899    0.064942   -0.027815   -0.032495   -0.025919
    5.800000    0.170824    0.044848    0.149779    0.030517   -0.059410   -0.109808
    5.900000    0.250664    0.097492    0.184605    0.041787   -0.104523   -0.132549
    6.000000    0.379165    0.201198    0.256963    0.054329   -0.122460   -0.238673
    6.100000    0.458625    0.408576    0.235718   -0.153039   -0.171169   -0.026766
    6.200000    0.507667    0.728723    0.492989   -0.117427    0.160343    0.214092
    6.300000    0.644138    0.474212    0.319127   -0.243693   -0.067924    0.079090
    6.400000    0.964291    0.860061    0.509960   -0.435849    0.028588    0.316949
    6.500000    0.885484    0.758988    0.577218   -0.270751    0.176173    0.266701
    6.600000    0.567018    0.572751    0.464813   -0.052624    0.186832    0.009525
    6.700000    0.790291    0.512950    0.324135   -0.214750    0.032571    0.015401
    6.800000    0.224133    0.162429    0.112341   -0.089384   -0.025671    0.007982
    6.900000    0.067269    0.110004    0.081222    0.006006    0.045387   -0.005309
    7.000000    0.028354    0.122067    0.091022    0.010997    0.080752    0.024153
    7.100000    0.042890    0.040439    0.029740   -0.032131   -0.010100    0.011632
    7.200000    0.224232    0.195131    0.083072   -0.189748   -0.074946    0.074974
    7.300000    0.080541    0.070057    0.065936   -0.048047   -0.012345    0.013566
    7.400000    0.088065    0.085039    0.085866   -0.045609   -0.011484    0.017599
    7.500000    0.113597    0.120492    0.133354   -0.049450   -0.016579    0.021299
    7.600000    0.135981    0.146548    0.160170   -0.047350   -0.004677    0.017638
    7.700000    0.184540    0.201785    0.220786   -0.057161    0.003043    0.028049
    7.800000    0.174993    0.235332    0.265334    0.012273    0.030500    0.023095
    7.900000    1.290586    0.777963    0.573335   -0.579391   -0.190490    0.409481
    8.000000    0.849924    0.854332    0.640403   -0.160756   -0.006918    0.204872
    8.100000    0.606460    0.845310    0.759141    0.037879    0.068455    0.045282
    8.200000    1.590865    1.159411    1.291444   -0.371565   -0.222621    0.274542
    8.300000    4.845200    2.584367    1.493685   -2.250242   -0.653211    0.621116
    8.400000   15.428597    5.541912    6.565389   -3.509781   -3.337427   -3.197008
    8.500000    8.020919    4.792836    2.321595   -3.950015   -1.085050    0.450806
    8.600000    2.709994    2.554933    2.249152   -0.413934    0.184507    0.591497
    8.700000    1.964512    2.494404    2.639567    0.023701    0.236390    0.407647
    8.800000    1.829659    1.885195    1.840558    0.088169   -0.171136    0.069640
    8.900000    2.138509    1.984805    2.356583    0.170829    0.155191    0.126749
    9.000000    2.322690    1.977432    2.074476    0.193807    0.128502   -0.067016
    9.100000    2.667188    2.103239    2.166724    0.138046    0.137637   -0.002376
    9.200000    3.160177    2.404118    2.451444    0.234434    0.218690   -0.023664
    9.300000    3.258626    2.490872    2.558599    0.124473    0.264879    0.064496
    9.400000    3.474608    2.826827    3.037460    0.074389    0.131421    0.082115
    9.500000    3.600519    3.221357    3.477252    0.001276    0.280695    0.208437
    9.600000    4.079777    3.137873    3.474344    0.004673    0.163125    0.233635
    9.700000    4.057206    3.258457    3.493132   -0.149371    0.018877   -0.014625
    9.800000    3.969408    3.480851    3.649095   -0.114089    0.053703   -0.012682
    9.900000    4.001595    3.774837    4.043399   -0.004918    0.174990   -0.130756
   10.000000    3.623664    3.757894    3.778513    0.036759    0.280703   -0.177477
   10.100000    3.472187    3.895003    3.740640   -0.030909    0.106849   -0.110983
   10.200000    3.854880    4.103889    3.923553   -0.077767   -0.051433   -0.041864
   10.300000    4.467306    4.623693    4.231592    0.081080    0.036376    0.169397
   10.400000    4.561078    4.248822    4.442864   -0.101186    0.062823   -0.047789
   10.500000    4.619676    4.150321    3.899606   -0.043806    0.049557    0.074662
   10.600000    4.531419    4.496544    3.896843   -0.161490   -0.033644   -0.026126
   10.700000    4.590748    4.003341    3.742062   -0.118199   -0.149613   -0.066957
   10.800000    4.751804    4.148139    3.818698   -0.018565    0.069476   -0.017884
   10.900000    4.667869    4.351020    4.041845   -0.126331    0.131306    0.169154
   11.000000    4.158675    4.365856    4.151967   -0.007097    0.247406   -0.186140
   11.100000    3.987613    4.367360    4.108703   -0.162821    0.295107   -0.137099
   11.200000    3.808935    4.455688    4.391619   -0.124502    0.151906   -0.040406
   11.300000    3.839289    4.463639    4.566643   -0.074941    0.142758    0.086351
   11.400000    3.579913    4.312220    4.220437   -0.074772   -0.092800   -0.104137
   11.500000    3.657516    4.235161    4.336047   -0.154510   -0.214273   -0.201575
   11.600000    3.705472    3.647217    3.696119   -0.149700   -0.259016    0.098537
   11.700000    3.649436    3.466717    3.574692   -0.057434   -0.211635   -0.066557
   11.800000    3.387326    3.468856    3.546927   -0.086604   -0.280278    0.251188
   11.900000    3.243988    3.419536    3.220158   -0.126826   -0.126060    0.079684
   12.000000    3.059453    3.288058    3.216017   -0.088082   -0.090041   -0.042664
   12.100000    3.217519    3.344581    3.200202   -0.067895   -0.103551    0.074917
   12.200000    3.430224    3.187606    3.183277   -0.144056   -0.196718    0.086106
   12.300000    3.193758    3.278904    3.199142   -0.113795    0.024450   -0.075884
   12.400000    3.196670    3.072155    3.238102   -0.105464   -0.103390   -0.031785
   12.500000    2.977191    2.919110    3.122768   -0.181137   -0.063900   -0.034601
   12.600000    2.868269    3.059398    2.968147   -0.036302   -0.113332   -0.061944
   12.700000    2.900274    3.047469    2.872799   -0.099442   -0.146829    0.076757
   12.800000    2.748422    2.853771    2.867091   -0.069170   -0.031645   -0.023190
   12.900000    2.655568    2.623377    2.680251    0.018098   -0.102024   -0.068955
   13.000000    2.441737    2.595894    2.497835    0.036585    0.033247    0.079852
   13.500000    2.212114    2.229878    2.195510    0.003875    0.020251   -0.052783
   14.000000    2.146674    2.031409    2.095457    0.062787    0.023518   -0.089426
   14.500000    1.873011    2.043690    1.836141    0.203498   -0.015734   -0.003234
   15.000000    1.665739    1.825765    1.895189    0.205604    0.111800    0.073101
   15.500000    1.421674    1.593727    1.712905    0.112148    0.155211   -0.029728
   16.000000    1.303933    1.476295    1.520372    0.221111    0.105114   -0.028901
   16.500000    1.178288    1.343034    1.322861    0.174199    0.069718   -0.062053
   17.000000    1.056287    1.143763    1.290236    0.114782    0.082467   -0.019636
   17.500000    0.922707    1.026243    1.150757    0.162632    0.085917   -0.041647
   18.000000    0.785057    0.921002    0.938308    0.126573    0.065021    0.006419
   18.500000    0.732048    0.857023    0.904003    0.102838    0.090168   -0.026671
   19.000000    0.606550    0.759672    0.722104    0.099479    0.068600   -0.002964
   19.500000    0.516170    0.602657    0.612446    0.072502    0.068219    0.014376
   20.000000    0.445047    0.520453    0.558445    0.040497    0.035125   -0.002988
   20.500000    0.451679    0.494759    0.493285    0.008937    0.012733    0.003400
   21.000000    0.342607    0.407682    0.406073    0.040898    0.026904   -0.007766
   21.500000    0.297534    0.367171    0.369151    0.036906    0.017516   -0.011253
   22.000000    0.266532    0.327582    0.327002    0.028620    0.015442   -0.006265
   22.500000    0.240019    0.284302    0.290199    0.031121    0.008646   -0.004891
   23.000000    0.221938    0.241788    0.252605    0.011113    0.012533   -0.004242
   23.500000    0.189211    0.231389    0.232273    0.009001    0.008376    0.004752
```

Every transition under 30 eV was moved up by the 1.303 eV that brings the gap to HSE06's, with its dipole kept, and ε₁ was found again. That takes the mean static permittivity from 3.00 to 2.74, with principal values from 2.47 to 3.01.

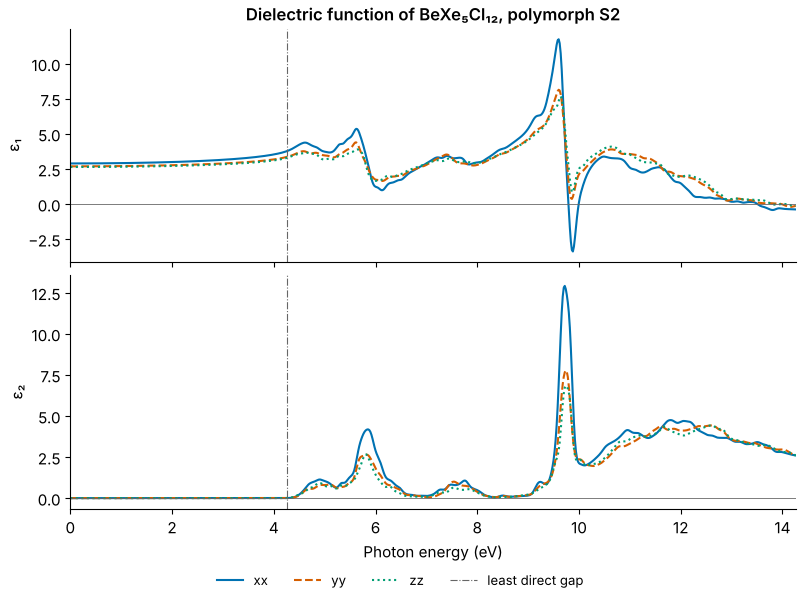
The real (top) and imaginary (bottom) diagonal parts of the dielectric tensor from independent transitions in r²SCAN+rVV10, moved up by 1.30 eV to HSE06's gap, smoothed by 0.05 eV.

The table gives the tensor that results, in the axes above, each value as a mean over 0.02 eV. The complex index is n + ik = √ε, the absorption coefficient is α = 4πk/λ, and the reflectance face on is |(√ε − 1)/(√ε + 1)|². In the table n, k and α are those of the mean of the tensor's diagonal, and R is the mean over its three principal polarisations.

| Energy (eV) | ε₁ xx | ε₁ yy | ε₁ zz | ε₁ xy | ε₁ xz | ε₁ yz | ε₂ xx | ε₂ yy | ε₂ zz | ε₂ xy | ε₂ xz | ε₂ yz | n | k | α (1/µm) | R (%) |
| --- | --- | --- | --- | --- | --- | --- | --- | --- | --- | --- | --- | --- | --- | --- | --- | --- |
| 0.0 | 2.89 | 2.68 | 2.64 | -0.17 | 0.02 | -0.16 | 0.00 | 0.00 | 0.00 | 0.00 | 0.00 | 0.00 | 1.654 | 0.000 | 0.00 | 6.1 |
| 0.5 | 2.89 | 2.69 | 2.64 | -0.17 | 0.02 | -0.17 | 0.00 | 0.00 | 0.00 | 0.00 | 0.00 | 0.00 | 1.656 | 0.000 | 0.00 | 6.1 |
| 1.0 | 2.91 | 2.70 | 2.65 | -0.17 | 0.02 | -0.17 | 0.00 | 0.00 | 0.00 | 0.00 | 0.00 | 0.00 | 1.660 | 0.000 | 0.00 | 6.1 |
| 1.5 | 2.94 | 2.73 | 2.68 | -0.18 | 0.02 | -0.18 | 0.00 | 0.00 | 0.00 | 0.00 | 0.00 | 0.00 | 1.668 | 0.000 | 0.00 | 6.3 |
| 2.0 | 2.99 | 2.76 | 2.71 | -0.19 | 0.02 | -0.18 | 0.00 | 0.00 | 0.00 | 0.00 | 0.00 | 0.00 | 1.679 | 0.000 | 0.00 | 6.4 |
| 2.5 | 3.06 | 2.81 | 2.76 | -0.20 | 0.03 | -0.20 | 0.00 | 0.00 | 0.00 | 0.00 | 0.00 | 0.00 | 1.696 | 0.000 | 0.00 | 6.7 |
| 3.0 | 3.15 | 2.89 | 2.83 | -0.22 | 0.03 | -0.22 | 0.00 | 0.00 | 0.00 | 0.00 | 0.00 | 0.00 | 1.719 | 0.000 | 0.00 | 7.0 |
| 3.3 | 3.23 | 2.95 | 2.88 | -0.23 | 0.04 | -0.24 | 0.00 | 0.00 | 0.00 | 0.00 | 0.00 | 0.00 | 1.737 | 0.000 | 0.00 | 7.2 |
| 3.4 | 3.26 | 2.97 | 2.91 | -0.24 | 0.04 | -0.25 | 0.00 | 0.00 | 0.00 | 0.00 | 0.00 | 0.00 | 1.745 | 0.000 | 0.00 | 7.3 |
| 3.5 | 3.29 | 2.99 | 2.93 | -0.25 | 0.04 | -0.25 | 0.00 | 0.00 | 0.00 | 0.00 | 0.00 | 0.00 | 1.753 | 0.000 | 0.00 | 7.5 |
| 3.6 | 3.33 | 3.02 | 2.96 | -0.26 | 0.05 | -0.26 | 0.00 | 0.00 | 0.00 | 0.00 | 0.00 | 0.00 | 1.761 | 0.000 | 0.00 | 7.6 |
| 3.7 | 3.37 | 3.05 | 2.99 | -0.26 | 0.05 | -0.27 | 0.00 | 0.00 | 0.00 | 0.00 | 0.00 | 0.00 | 1.771 | 0.000 | 0.00 | 7.7 |
| 3.8 | 3.41 | 3.09 | 3.02 | -0.27 | 0.05 | -0.29 | 0.00 | 0.00 | 0.00 | 0.00 | 0.00 | 0.00 | 1.782 | 0.000 | 0.00 | 7.9 |
| 3.9 | 3.47 | 3.13 | 3.06 | -0.28 | 0.06 | -0.30 | 0.00 | 0.00 | 0.00 | 0.00 | 0.00 | 0.00 | 1.794 | 0.000 | 0.00 | 8.0 |
| 4.0 | 3.53 | 3.17 | 3.11 | -0.30 | 0.06 | -0.31 | 0.00 | 0.00 | 0.00 | 0.00 | 0.00 | 0.00 | 1.808 | 0.000 | 0.00 | 8.2 |
| 4.1 | 3.60 | 3.23 | 3.16 | -0.31 | 0.07 | -0.33 | 0.00 | 0.00 | 0.00 | 0.00 | 0.00 | 0.00 | 1.825 | 0.000 | 0.00 | 8.5 |
| 4.2 | 3.69 | 3.30 | 3.23 | -0.33 | 0.08 | -0.36 | 0.00 | 0.00 | 0.00 | 0.00 | 0.00 | 0.00 | 1.846 | 0.000 | 0.00 | 8.8 |
| 4.3 | 3.82 | 3.39 | 3.32 | -0.36 | 0.09 | -0.39 | 0.00 | 0.01 | 0.01 | 0.00 | 0.00 | 0.00 | 1.874 | 0.002 | 0.08 | 9.2 |
| 4.4 | 4.01 | 3.52 | 3.48 | -0.39 | 0.09 | -0.42 | 0.04 | 0.03 | 0.08 | -0.01 | -0.01 | 0.00 | 1.916 | 0.013 | 0.59 | 9.8 |
| 4.5 | 4.21 | 3.68 | 3.55 | -0.44 | 0.12 | -0.52 | 0.22 | 0.16 | 0.26 | 0.03 | -0.09 | -0.09 | 1.954 | 0.055 | 2.50 | 10.4 |
| 4.6 | 4.40 | 3.79 | 3.63 | -0.51 | 0.20 | -0.48 | 0.48 | 0.42 | 0.32 | -0.15 | 0.01 | -0.19 | 1.987 | 0.102 | 4.76 | 10.9 |
| 4.7 | 4.25 | 3.53 | 3.61 | -0.41 | 0.24 | -0.35 | 0.88 | 0.61 | 0.69 | -0.13 | 0.07 | -0.24 | 1.958 | 0.186 | 8.85 | 10.8 |
| 4.8 | 4.07 | 3.70 | 3.64 | -0.39 | 0.28 | -0.41 | 0.87 | 0.53 | 0.65 | -0.16 | 0.11 | -0.19 | 1.958 | 0.174 | 8.47 | 10.7 |
| 4.9 | 3.92 | 3.63 | 3.38 | -0.43 | 0.22 | -0.24 | 1.35 | 0.83 | 1.04 | -0.19 | 0.49 | -0.13 | 1.929 | 0.278 | 13.81 | 10.8 |
| 5.0 | 3.77 | 3.54 | 3.22 | -0.44 | 0.05 | -0.38 | 1.05 | 0.78 | 0.65 | -0.28 | 0.28 | -0.12 | 1.886 | 0.219 | 11.11 | 9.9 |
| 5.1 | 3.65 | 3.42 | 3.29 | -0.29 | 0.07 | -0.29 | 1.00 | 1.05 | 0.99 | 0.03 | 0.39 | 0.33 | 1.878 | 0.270 | 13.94 | 10.3 |
| 5.2 | 3.73 | 3.19 | 3.09 | -0.58 | 0.01 | -0.96 | 0.65 | 0.71 | 0.59 | -0.11 | 0.21 | 0.23 | 1.835 | 0.177 | 9.35 | 9.2 |
| 5.3 | 4.65 | 3.71 | 3.67 | -1.04 | 0.37 | -1.46 | 0.92 | 0.67 | 0.75 | -0.48 | 0.54 | -0.36 | 2.012 | 0.194 | 10.43 | 11.2 |
| 5.4 | 4.59 | 3.87 | 3.56 | -0.71 | -0.23 | -1.29 | 0.64 | 0.53 | 0.54 | -0.13 | 0.15 | -0.33 | 2.007 | 0.141 | 7.74 | 11.0 |
| 5.5 | 4.58 | 3.78 | 3.70 | -0.35 | -0.55 | -1.08 | 1.45 | 1.11 | 0.92 | -0.54 | 0.26 | -0.83 | 2.025 | 0.286 | 15.92 | 12.1 |
| 5.6 | 5.52 | 4.65 | 3.94 | -1.38 | 0.32 | -1.41 | 1.36 | 1.11 | 0.89 | -0.46 | 0.19 | -0.79 | 2.184 | 0.257 | 14.58 | 13.7 |
| 5.7 | 4.29 | 3.34 | 3.57 | 0.20 | -0.96 | -0.51 | 3.75 | 2.86 | 1.81 | -2.20 | 1.24 | -1.83 | 2.050 | 0.685 | 39.56 | 17.0 |
| 5.8 | 3.50 | 3.04 | 2.96 | 0.23 | -0.90 | -0.32 | 3.92 | 2.59 | 3.01 | -0.28 | -0.72 | -2.21 | 1.956 | 0.812 | 47.71 | 16.6 |
| 5.9 | 2.17 | 2.01 | 1.77 | -0.16 | 0.05 | 0.72 | 4.28 | 2.07 | 1.80 | -1.01 | -0.39 | -1.42 | 1.635 | 0.830 | 49.65 | 15.7 |
| 6.0 | 1.11 | 1.56 | 1.55 | 0.72 | -0.34 | 1.01 | 2.45 | 1.48 | 1.22 | -0.77 | -0.06 | -0.96 | 1.346 | 0.637 | 38.74 | 13.1 |
| 6.1 | 0.70 | 1.54 | 1.56 | 0.38 | 0.02 | 0.98 | 2.12 | 1.36 | 0.97 | -0.58 | -0.06 | -0.84 | 1.269 | 0.584 | 36.08 | 11.6 |
| 6.2 | 1.19 | 1.68 | 1.96 | 0.59 | -0.22 | 0.74 | 1.15 | 0.84 | 0.51 | -0.44 | 0.06 | -0.44 | 1.308 | 0.318 | 19.98 | 7.0 |
| 6.3 | 1.54 | 2.01 | 1.91 | 0.03 | 0.21 | 0.73 | 1.08 | 0.79 | 0.82 | -0.08 | -0.27 | -0.57 | 1.386 | 0.323 | 20.61 | 6.1 |
| 6.4 | 1.62 | 1.96 | 2.06 | 0.22 | 0.03 | 0.65 | 0.69 | 0.61 | 0.39 | -0.25 | -0.04 | -0.27 | 1.387 | 0.203 | 13.20 | 4.1 |
| 6.5 | 1.52 | 1.86 | 2.07 | 0.46 | -0.15 | 0.71 | 0.51 | 0.46 | 0.24 | -0.29 | 0.11 | -0.13 | 1.356 | 0.149 | 9.82 | 4.0 |
| 6.6 | 2.03 | 2.18 | 2.34 | 0.26 | -0.07 | 0.49 | 0.26 | 0.17 | 0.14 | -0.11 | -0.05 | -0.07 | 1.478 | 0.064 | 4.28 | 3.9 |
| 6.7 | 2.32 | 2.45 | 2.48 | 0.10 | -0.02 | 0.34 | 0.24 | 0.26 | 0.12 | -0.17 | 0.08 | -0.09 | 1.556 | 0.066 | 4.51 | 4.9 |
| 6.8 | 2.51 | 2.52 | 2.60 | 0.14 | -0.09 | 0.34 | 0.09 | 0.09 | 0.07 | -0.06 | 0.01 | -0.05 | 1.596 | 0.026 | 1.78 | 5.3 |
| 6.9 | 2.70 | 2.65 | 2.74 | 0.13 | -0.10 | 0.29 | 0.16 | 0.13 | 0.07 | -0.11 | 0.04 | -0.05 | 1.642 | 0.036 | 2.50 | 5.9 |
| 7.0 | 2.89 | 2.78 | 2.88 | 0.12 | -0.15 | 0.24 | 0.12 | 0.04 | 0.06 | -0.03 | -0.02 | -0.03 | 1.688 | 0.022 | 1.58 | 6.6 |
| 7.1 | 3.11 | 2.98 | 2.99 | 0.05 | -0.13 | 0.19 | 0.17 | 0.05 | 0.15 | 0.03 | -0.11 | -0.06 | 1.740 | 0.036 | 2.56 | 7.3 |
| 7.2 | 3.37 | 3.24 | 3.16 | 0.01 | -0.14 | 0.10 | 0.30 | 0.11 | 0.22 | 0.06 | -0.17 | -0.12 | 1.806 | 0.059 | 4.29 | 8.3 |
| 7.3 | 3.15 | 3.38 | 2.93 | -0.35 | 0.39 | 0.29 | 0.44 | 0.24 | 0.31 | 0.07 | -0.27 | -0.12 | 1.778 | 0.093 | 6.85 | 8.1 |
| 7.4 | 3.56 | 3.60 | 3.23 | -0.37 | 0.32 | 0.26 | 0.58 | 0.60 | 0.25 | -0.30 | 0.01 | -0.23 | 1.865 | 0.128 | 9.60 | 9.3 |
| 7.5 | 3.03 | 3.30 | 3.20 | -0.04 | 0.23 | 0.43 | 0.74 | 0.81 | 0.54 | -0.19 | 0.20 | 0.13 | 1.792 | 0.194 | 14.74 | 8.5 |
| 7.6 | 3.23 | 3.00 | 3.00 | -0.11 | 0.04 | 0.25 | 0.72 | 0.60 | 0.40 | -0.28 | 0.14 | -0.05 | 1.762 | 0.163 | 12.56 | 8.0 |
| 7.7 | 3.31 | 2.97 | 3.04 | -0.12 | 0.06 | 0.13 | 0.88 | 0.70 | 0.45 | -0.37 | 0.28 | 0.01 | 1.772 | 0.190 | 14.86 | 8.3 |
| 7.8 | 2.55 | 2.83 | 3.04 | 0.40 | -0.39 | 0.32 | 0.98 | 0.72 | 0.53 | -0.35 | 0.30 | 0.11 | 1.690 | 0.220 | 17.38 | 7.7 |
| 7.9 | 2.91 | 2.72 | 2.90 | 0.11 | -0.25 | -0.01 | 0.60 | 0.60 | 0.52 | -0.04 | -0.02 | 0.11 | 1.695 | 0.169 | 13.52 | 7.0 |
| 8.0 | 2.98 | 2.80 | 2.94 | 0.04 | -0.15 | -0.05 | 0.60 | 0.41 | 0.29 | -0.13 | 0.01 | 0.05 | 1.710 | 0.127 | 10.29 | 7.1 |
| 8.1 | 3.01 | 2.89 | 2.95 | -0.04 | -0.11 | -0.05 | 0.24 | 0.21 | 0.17 | -0.06 | 0.01 | 0.01 | 1.719 | 0.061 | 4.97 | 7.0 |
| 8.2 | 3.32 | 3.11 | 3.19 | -0.03 | -0.12 | -0.02 | 0.10 | 0.12 | 0.09 | 0.01 | -0.02 | 0.04 | 1.790 | 0.029 | 2.37 | 8.0 |
| 8.3 | 3.50 | 3.25 | 3.28 | -0.15 | -0.05 | -0.08 | 0.03 | 0.10 | 0.08 | 0.01 | 0.02 | 0.06 | 1.829 | 0.019 | 1.59 | 8.6 |
| 8.4 | 3.80 | 3.49 | 3.48 | -0.23 | -0.05 | -0.11 | 0.04 | 0.04 | 0.03 | -0.03 | 0.01 | -0.01 | 1.894 | 0.010 | 0.84 | 9.5 |
| 8.5 | 3.92 | 3.58 | 3.62 | -0.17 | -0.09 | -0.07 | 0.21 | 0.18 | 0.08 | -0.18 | 0.07 | -0.07 | 1.925 | 0.041 | 3.54 | 10.0 |
| 8.6 | 4.09 | 3.71 | 3.76 | -0.17 | -0.09 | -0.08 | 0.08 | 0.07 | 0.07 | -0.05 | 0.01 | -0.01 | 1.963 | 0.019 | 1.63 | 10.6 |
| 8.7 | 4.35 | 3.92 | 3.94 | -0.24 | -0.08 | -0.12 | 0.09 | 0.08 | 0.08 | -0.05 | 0.02 | -0.01 | 2.018 | 0.021 | 1.86 | 11.4 |
| 8.8 | 4.62 | 4.12 | 4.11 | -0.29 | -0.08 | -0.14 | 0.11 | 0.12 | 0.13 | -0.05 | 0.02 | -0.02 | 2.070 | 0.029 | 2.62 | 12.1 |
| 8.9 | 4.91 | 4.35 | 4.31 | -0.36 | -0.09 | -0.18 | 0.13 | 0.15 | 0.16 | -0.05 | 0.02 | -0.01 | 2.127 | 0.035 | 3.12 | 13.0 |
| 9.0 | 5.34 | 4.61 | 4.53 | -0.45 | -0.05 | -0.23 | 0.16 | 0.20 | 0.22 | -0.04 | 0.02 | 0.01 | 2.198 | 0.044 | 3.97 | 14.0 |
| 9.1 | 6.09 | 5.08 | 4.87 | -0.74 | 0.06 | -0.40 | 0.22 | 0.25 | 0.27 | -0.02 | 0.04 | 0.02 | 2.313 | 0.054 | 4.94 | 15.6 |
| 9.2 | 6.38 | 5.36 | 5.15 | -0.72 | -0.06 | -0.41 | 1.14 | 0.72 | 0.55 | -0.49 | 0.36 | -0.16 | 2.379 | 0.169 | 15.77 | 16.8 |
| 9.3 | 6.57 | 5.56 | 5.48 | -0.61 | -0.31 | -0.47 | 0.85 | 0.86 | 0.70 | -0.17 | 0.22 | -0.03 | 2.428 | 0.165 | 15.58 | 17.4 |
| 9.4 | 7.95 | 6.20 | 5.84 | -1.34 | -0.19 | -0.86 | 0.65 | 0.87 | 0.87 | 0.02 | 0.07 | 0.03 | 2.586 | 0.154 | 14.67 | 19.4 |
| 9.5 | 9.80 | 7.31 | 7.03 | -1.81 | -0.73 | -1.52 | 1.61 | 1.23 | 1.40 | -0.37 | 0.24 | -0.30 | 2.848 | 0.248 | 23.87 | 22.7 |
| 9.6 | 12.75 | 8.54 | 7.02 | -2.91 | -1.07 | -1.16 | 5.59 | 3.01 | 1.53 | -2.81 | 0.81 | -0.74 | 3.119 | 0.541 | 52.64 | 26.3 |
| 9.7 | 5.94 | 4.45 | 7.66 | 0.23 | -0.41 | 1.57 | 15.71 | 7.03 | 7.99 | -3.15 | -2.91 | -2.97 | 2.991 | 1.712 | 168.33 | 35.9 |
| 9.8 | 3.64 | -0.37 | 6.38 | 5.48 | -6.61 | -1.05 | 8.47 | 6.03 | 2.93 | -4.29 | 0.92 | -0.90 | 2.221 | 1.309 | 130.00 | 34.2 |
| 9.9 | -2.99 | 0.85 | 1.42 | 2.56 | 1.64 | 1.70 | 2.72 | 2.46 | 2.01 | -0.64 | 0.41 | -0.01 | 1.041 | 1.151 | 115.50 | 35.2 |
| 10.0 | 0.53 | 2.44 | 2.85 | 1.56 | 0.55 | 1.26 | 1.97 | 2.44 | 2.55 | 0.01 | 0.38 | 0.16 | 1.576 | 0.736 | 74.56 | 17.5 |
| 10.1 | 1.70 | 2.44 | 2.73 | 1.17 | 0.18 | 0.72 | 1.80 | 1.86 | 1.82 | 0.12 | 0.04 | -0.12 | 1.616 | 0.566 | 57.91 | 11.4 |
| 10.2 | 2.44 | 2.92 | 3.39 | 1.05 | 0.17 | 0.94 | 2.11 | 2.00 | 2.13 | 0.16 | 0.05 | 0.12 | 1.803 | 0.576 | 59.60 | 12.5 |
| 10.3 | 2.94 | 3.21 | 3.49 | 0.77 | 0.15 | 0.68 | 2.32 | 1.96 | 2.07 | 0.20 | -0.07 | 0.13 | 1.879 | 0.563 | 58.81 | 12.8 |
| 10.4 | 3.23 | 3.44 | 3.76 | 0.62 | 0.20 | 0.60 | 2.63 | 2.07 | 2.15 | 0.16 | -0.01 | 0.14 | 1.954 | 0.584 | 61.57 | 13.8 |
| 10.5 | 3.42 | 3.77 | 3.99 | 0.46 | 0.10 | 0.54 | 3.13 | 2.36 | 2.42 | 0.24 | 0.00 | 0.21 | 2.037 | 0.648 | 68.92 | 15.5 |
| 10.6 | 3.29 | 3.97 | 4.11 | 0.36 | 0.15 | 0.36 | 3.27 | 2.49 | 2.58 | 0.12 | 0.07 | 0.26 | 2.060 | 0.675 | 72.50 | 16.2 |
| 10.7 | 3.23 | 3.86 | 4.01 | 0.24 | 0.07 | 0.32 | 3.46 | 2.83 | 3.04 | 0.09 | 0.08 | 0.13 | 2.066 | 0.753 | 81.70 | 17.2 |
| 10.8 | 3.26 | 3.64 | 3.79 | 0.25 | 0.17 | 0.32 | 3.63 | 3.23 | 3.49 | 0.01 | 0.20 | 0.25 | 2.064 | 0.836 | 91.50 | 18.2 |
| 10.9 | 3.15 | 3.62 | 3.58 | 0.18 | -0.06 | 0.22 | 4.05 | 3.12 | 3.45 | 0.02 | 0.22 | 0.18 | 2.048 | 0.864 | 95.48 | 18.5 |
| 11.0 | 2.54 | 3.56 | 3.66 | 0.16 | -0.13 | 0.18 | 4.07 | 3.29 | 3.50 | -0.14 | 0.00 | 0.04 | 2.015 | 0.899 | 100.19 | 18.8 |
| 11.1 | 2.57 | 3.52 | 3.22 | 0.31 | -0.18 | 0.19 | 3.96 | 3.47 | 3.65 | -0.13 | 0.00 | 0.07 | 1.991 | 0.927 | 104.33 | 19.0 |
| 11.2 | 2.28 | 3.45 | 2.99 | 0.31 | -0.15 | 0.19 | 3.96 | 3.77 | 4.00 | 0.00 | -0.11 | 0.19 | 1.972 | 0.991 | 112.53 | 19.8 |
| 11.3 | 2.24 | 3.20 | 3.02 | 0.26 | -0.05 | 0.09 | 3.68 | 3.73 | 3.76 | 0.00 | -0.19 | 0.27 | 1.935 | 0.962 | 110.17 | 19.0 |
| 11.4 | 2.46 | 3.26 | 3.00 | 0.12 | 0.02 | 0.00 | 3.57 | 3.95 | 3.75 | -0.05 | -0.12 | 0.10 | 1.957 | 0.960 | 110.92 | 19.0 |
| 11.5 | 2.58 | 2.93 | 2.88 | 0.32 | 0.15 | -0.01 | 3.84 | 4.10 | 3.91 | -0.09 | -0.05 | -0.02 | 1.954 | 1.010 | 117.77 | 19.9 |
| 11.6 | 2.71 | 2.74 | 2.92 | 0.22 | 0.07 | 0.18 | 4.35 | 4.55 | 4.18 | 0.04 | 0.17 | 0.05 | 1.996 | 1.092 | 128.44 | 21.5 |
| 11.7 | 2.49 | 2.28 | 2.27 | 0.23 | -0.12 | 0.18 | 4.54 | 4.19 | 4.44 | -0.08 | -0.04 | 0.08 | 1.913 | 1.147 | 136.00 | 22.0 |
| 11.8 | 1.94 | 2.34 | 2.04 | 0.20 | 0.02 | -0.01 | 4.68 | 4.18 | 3.95 | -0.07 | 0.07 | 0.05 | 1.853 | 1.152 | 137.76 | 21.7 |
| 11.9 | 1.47 | 2.03 | 1.91 | 0.23 | -0.04 | 0.20 | 4.55 | 4.38 | 3.95 | -0.14 | -0.02 | -0.03 | 1.798 | 1.194 | 144.04 | 22.4 |
| 12.0 | 1.52 | 1.98 | 1.92 | 0.28 | -0.01 | 0.12 | 4.66 | 4.08 | 3.81 | -0.12 | -0.04 | -0.12 | 1.784 | 1.172 | 142.59 | 21.8 |
| 12.1 | 1.11 | 1.93 | 2.12 | 0.15 | 0.14 | 0.19 | 4.74 | 4.12 | 3.79 | 0.00 | -0.05 | 0.06 | 1.771 | 1.191 | 146.03 | 22.3 |
| 12.2 | 0.74 | 1.81 | 2.01 | 0.21 | -0.05 | 0.22 | 4.72 | 4.33 | 4.00 | -0.09 | 0.16 | 0.13 | 1.750 | 1.242 | 153.61 | 23.4 |
| 12.3 | 0.40 | 1.83 | 1.85 | 0.03 | 0.03 | 0.18 | 4.21 | 4.37 | 4.17 | 0.04 | -0.15 | 0.25 | 1.706 | 1.245 | 155.19 | 23.5 |
| 12.4 | 0.52 | 1.42 | 1.65 | 0.11 | -0.04 | -0.01 | 4.00 | 4.38 | 4.21 | -0.10 | -0.08 | 0.30 | 1.668 | 1.259 | 158.25 | 23.6 |
| 12.5 | 0.40 | 1.34 | 1.45 | -0.04 | 0.24 | -0.17 | 3.84 | 4.42 | 4.40 | -0.12 | -0.05 | 0.16 | 1.645 | 1.282 | 162.47 | 24.2 |
| 12.6 | 0.51 | 1.07 | 1.24 | 0.22 | 0.04 | -0.16 | 3.83 | 4.43 | 4.52 | -0.13 | 0.16 | 0.14 | 1.628 | 1.308 | 167.08 | 24.5 |
| 12.7 | 0.37 | 0.61 | 0.78 | 0.12 | -0.12 | -0.24 | 3.60 | 4.32 | 4.22 | -0.07 | -0.07 | -0.10 | 1.529 | 1.323 | 170.26 | 25.0 |
| 12.8 | 0.34 | 0.58 | 0.78 | 0.20 | 0.01 | -0.09 | 3.69 | 4.21 | 4.33 | -0.16 | -0.20 | -0.18 | 1.531 | 1.332 | 172.76 | 25.2 |
| 12.9 | 0.38 | 0.14 | 0.30 | 0.11 | 0.15 | -0.05 | 3.74 | 3.77 | 3.80 | -0.18 | 0.07 | -0.25 | 1.424 | 1.325 | 173.21 | 25.4 |
| 13.0 | 0.15 | 0.26 | 0.31 | 0.30 | 0.04 | 0.05 | 3.60 | 3.54 | 3.58 | -0.07 | -0.06 | -0.24 | 1.382 | 1.293 | 170.35 | 24.8 |
| 13.1 | 0.25 | 0.39 | 0.48 | 0.20 | 0.11 | 0.07 | 3.40 | 3.45 | 3.57 | -0.10 | 0.22 | -0.27 | 1.390 | 1.250 | 165.94 | 23.6 |
| 13.2 | 0.08 | 0.34 | 0.41 | 0.18 | 0.03 | 0.03 | 3.36 | 3.50 | 3.33 | -0.16 | 0.07 | -0.14 | 1.357 | 1.252 | 167.50 | 23.8 |
| 13.3 | 0.16 | 0.28 | 0.30 | 0.29 | -0.11 | 0.13 | 3.14 | 3.32 | 3.26 | -0.12 | -0.04 | -0.11 | 1.323 | 1.225 | 165.17 | 23.3 |
| 13.4 | 0.12 | 0.34 | 0.30 | 0.17 | -0.01 | 0.07 | 3.24 | 3.32 | 3.25 | -0.08 | 0.07 | -0.07 | 1.329 | 1.231 | 167.12 | 23.4 |
| 13.5 | 0.00 | 0.03 | 0.16 | 0.33 | -0.05 | 0.17 | 3.45 | 3.24 | 3.22 | -0.16 | 0.07 | -0.20 | 1.298 | 1.273 | 174.13 | 24.7 |
| 13.6 | -0.22 | 0.02 | 0.35 | 0.23 | -0.11 | 0.22 | 3.22 | 3.23 | 3.18 | -0.12 | -0.06 | -0.01 | 1.276 | 1.257 | 173.21 | 24.6 |
| 13.7 | -0.36 | 0.06 | 0.15 | 0.38 | -0.16 | 0.19 | 3.21 | 3.06 | 3.26 | -0.10 | -0.01 | -0.11 | 1.250 | 1.270 | 176.39 | 25.3 |
| 13.8 | -0.54 | -0.01 | -0.04 | 0.43 | 0.03 | 0.13 | 3.05 | 2.99 | 3.16 | -0.16 | -0.06 | -0.05 | 1.199 | 1.279 | 178.90 | 26.0 |
| 13.9 | -0.27 | 0.04 | 0.00 | 0.33 | -0.05 | 0.16 | 2.81 | 3.02 | 2.90 | -0.01 | -0.05 | -0.13 | 1.190 | 1.223 | 172.27 | 24.5 |
| 14.0 | -0.36 | 0.02 | 0.01 | 0.25 | 0.03 | 0.14 | 2.85 | 3.00 | 2.83 | -0.09 | 0.04 | -0.15 | 1.180 | 1.226 | 173.97 | 24.6 |
| 14.1 | -0.41 | -0.19 | -0.02 | 0.37 | -0.02 | 0.29 | 2.74 | 2.84 | 2.83 | -0.05 | -0.03 | -0.05 | 1.140 | 1.228 | 175.51 | 25.3 |
| 14.2 | -0.40 | -0.21 | -0.13 | 0.34 | 0.02 | 0.21 | 2.66 | 2.62 | 2.69 | 0.03 | -0.06 | -0.10 | 1.099 | 1.207 | 173.69 | 25.2 |
| 14.5 | -0.42 | -0.21 | -0.07 | 0.30 | -0.05 | 0.23 | 2.43 | 2.43 | 2.49 | 0.10 | -0.03 | 0.01 | 1.055 | 1.160 | 170.51 | 24.6 |
| 15.0 | -0.42 | -0.12 | -0.09 | 0.31 | 0.02 | 0.14 | 2.08 | 2.13 | 2.23 | 0.03 | -0.08 | 0.02 | 0.986 | 1.088 | 165.37 | 23.4 |
| 15.5 | -0.42 | -0.10 | -0.04 | 0.31 | 0.02 | 0.20 | 1.88 | 2.02 | 1.98 | 0.15 | 0.00 | -0.01 | 0.944 | 1.040 | 163.33 | 23.0 |
| 16.0 | -0.44 | -0.23 | -0.05 | 0.14 | -0.01 | 0.16 | 1.75 | 1.96 | 1.93 | 0.24 | -0.03 | 0.13 | 0.911 | 1.034 | 167.70 | 23.5 |
| 16.5 | -0.49 | -0.25 | -0.12 | 0.12 | 0.01 | 0.12 | 1.63 | 1.62 | 1.78 | 0.16 | 0.02 | 0.09 | 0.841 | 0.998 | 166.92 | 23.8 |
| 17.0 | -0.38 | -0.22 | -0.16 | 0.08 | 0.01 | 0.11 | 1.43 | 1.56 | 1.58 | 0.19 | 0.00 | 0.11 | 0.803 | 0.948 | 163.29 | 23.1 |
| 17.5 | -0.38 | -0.29 | -0.26 | 0.07 | 0.01 | 0.04 | 1.26 | 1.40 | 1.58 | 0.15 | -0.01 | 0.13 | 0.754 | 0.937 | 166.13 | 24.2 |
| 18.0 | -0.33 | -0.27 | -0.23 | 0.04 | -0.02 | 0.01 | 1.12 | 1.20 | 1.33 | 0.15 | -0.01 | 0.08 | 0.698 | 0.873 | 159.34 | 23.8 |
| 18.5 | -0.31 | -0.25 | -0.24 | 0.02 | -0.02 | 0.05 | 0.97 | 1.10 | 1.24 | 0.12 | -0.03 | 0.06 | 0.659 | 0.838 | 157.08 | 24.2 |
| 19.0 | -0.27 | -0.20 | -0.33 | 0.02 | 0.01 | 0.02 | 0.86 | 0.99 | 1.08 | 0.14 | -0.02 | 0.07 | 0.610 | 0.799 | 153.84 | 24.8 |
| 19.5 | -0.19 | -0.19 | -0.25 | -0.01 | 0.03 | 0.02 | 0.76 | 0.88 | 0.96 | 0.12 | 0.01 | 0.10 | 0.584 | 0.743 | 146.90 | 24.0 |
| 20.0 | -0.19 | -0.19 | -0.24 | -0.04 | 0.00 | -0.05 | 0.68 | 0.78 | 0.84 | 0.11 | 0.02 | 0.08 | 0.543 | 0.706 | 143.18 | 24.7 |
| 20.5 | -0.13 | -0.18 | -0.18 | -0.05 | 0.00 | -0.02 | 0.57 | 0.73 | 0.69 | 0.11 | -0.02 | 0.04 | 0.510 | 0.651 | 135.16 | 24.7 |
| 21.0 | -0.08 | -0.11 | -0.12 | -0.04 | 0.00 | -0.04 | 0.48 | 0.57 | 0.58 | 0.06 | 0.00 | 0.04 | 0.472 | 0.573 | 121.86 | 24.3 |
| 21.5 | 0.02 | -0.03 | -0.05 | -0.04 | 0.01 | -0.02 | 0.43 | 0.50 | 0.52 | 0.05 | 0.01 | 0.03 | 0.482 | 0.501 | 109.26 | 21.2 |
| 22.0 | 0.01 | 0.00 | -0.03 | -0.02 | 0.01 | -0.02 | 0.38 | 0.48 | 0.48 | 0.05 | 0.01 | 0.06 | 0.470 | 0.478 | 106.61 | 21.4 |
| 22.5 | 0.07 | 0.02 | 0.04 | -0.03 | 0.01 | -0.01 | 0.33 | 0.39 | 0.39 | 0.04 | 0.00 | 0.02 | 0.456 | 0.407 | 92.88 | 20.1 |
| 23.0 | 0.12 | 0.08 | 0.09 | -0.04 | 0.02 | -0.01 | 0.29 | 0.35 | 0.36 | 0.04 | 0.00 | 0.02 | 0.471 | 0.354 | 82.50 | 17.6 |
| 23.5 | 0.16 | 0.12 | 0.12 | -0.03 | 0.01 | -0.02 | 0.26 | 0.31 | 0.31 | 0.03 | 0.00 | 0.01 | 0.476 | 0.308 | 73.40 | 16.2 |
| 24.0 | 0.20 | 0.16 | 0.15 | -0.05 | 0.01 | -0.01 | 0.23 | 0.28 | 0.28 | 0.02 | 0.00 | 0.01 | 0.492 | 0.267 | 64.94 | 14.4 |
| 24.5 | 0.24 | 0.19 | 0.18 | -0.03 | 0.01 | -0.02 | 0.21 | 0.25 | 0.25 | 0.01 | 0.00 | 0.01 | 0.509 | 0.233 | 57.89 | 12.8 |
| 25.0 | 0.28 | 0.22 | 0.21 | -0.04 | 0.00 | -0.02 | 0.20 | 0.21 | 0.21 | 0.01 | 0.01 | 0.01 | 0.525 | 0.196 | 49.75 | 11.4 |

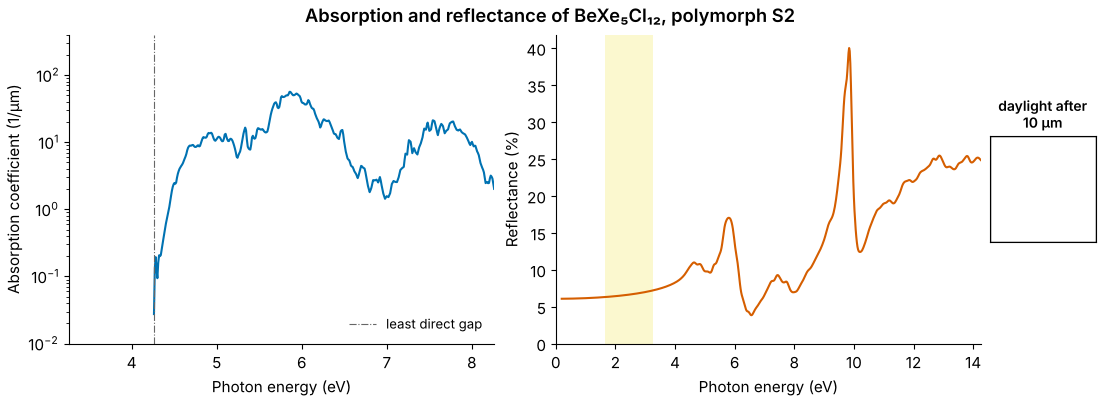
The absorption coefficient of the mean permittivity (left), and the reflectance face on as a mean over polarisations, smoothed by 0.05 eV (middle), moved up by 1.30 eV to HSE06's gap. Yellow marks the visible range. The square is the colour of daylight after 10 µm of the crystal, with no loss to reflection.

Daylight that has passed 10 µm of the crystal has the CIELAB coordinates L* 100, a* 0, b* 0, which is colourless. With no shift it has L* 100, a* -1, b* 2, which is colourless. Daylight and the eye are the CIE's standards, D65 and the observer of 1931. Excitons, which are left out, absorb below the gap, and so could colour it.

These are the most prominent peaks of the mean ε₂ between bands below 14 eV, after smoothing by 0.1 eV. The shares are those of the transitions within 0.25 eV of each, by the shells on which they start and end.

| Energy (eV) | ε₂ | Largest shares |
| --- | --- | --- |
| 4.94 | 0.88 | Cl p → Cl p 77% and Xe p → Cl p 11% |
| 5.82 | 2.86 | Xe p → Cl p 75% and Cl p → Cl p 11% |
| 7.60 | 0.76 | Cl p → Cl p 81% |
| 9.74 | 7.49 | Cl p → Cl p 62% |
| 11.76 | 4.33 | Xe p → Xe d 23%, Cl p → Xe d 16% and Xe p → Cl p 10% |

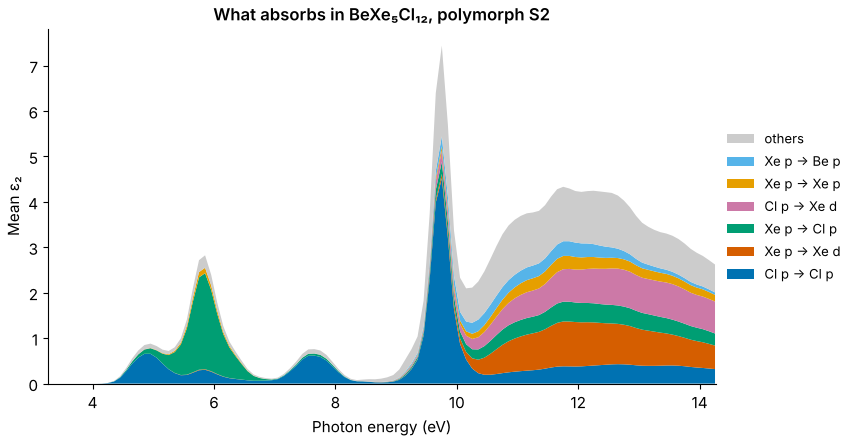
The mean ε₂, moved up by 1.30 eV to HSE06's gap, smoothed by 0.1 eV and split by the shells on which its transitions start and end. The shares are those at the coarser mesh's points, by the states' weights in the atoms' spheres.

#### Energy loss and films

A fast electron loses energy in proportion to −Im(1/ε), which peaks at a plasmon, where ε₁ passes through zero. A peak at which ε₁ stays far from zero comes from transitions between bands, and the main plasmon can lie above the range shown. Local fields, which are left out, move such peaks, and transitions above 30 eV count here only by their static part. The curve is highest near the end of its range, and isn't reliable there, since local fields can damp such a rise strongly and the calculated bands are running out.

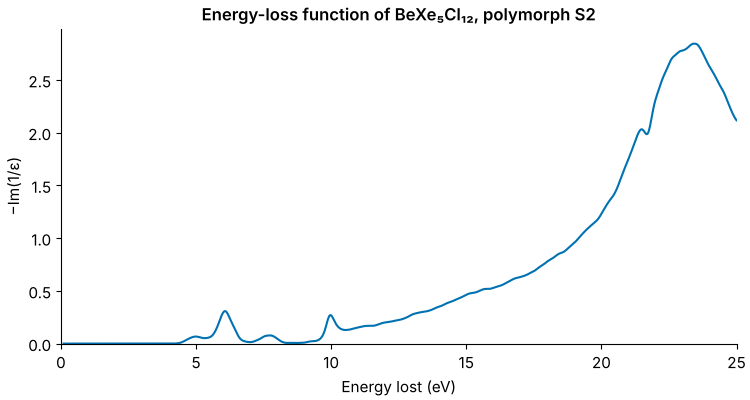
The loss function of the mean permittivity, as fast electrons would see it at small angles, moved up by 1.30 eV to HSE06's gap, smoothed by 0.1 eV.

| Peak (eV) | −Im(1/ε) | ε₁ there | ε₂ there |
| --- | --- | --- | --- |
| 6.08 | 0.31 | 1.47 | 1.97 |
| 23.44 | 2.84 | 0.13 | 0.30 |

A free-standing film of thickness d passes the share |(1 − r²) e^(iδ) / (1 − r² e^(2iδ))|² of the light, with r = (√ε − 1)/(√ε + 1) and δ = 2π √ε d/λ. The table gives it in %, for the mean permittivity.

| Wavelength (nm) | 50 nm | 200 nm | 1000 nm |
| --- | --- | --- | --- |
| 193 | 54.5 | 9.6 | 0.0 |
| 248 | 49.2 | 9.1 | 0.0 |
| 355 | 74.1 | 99.8 | 94.8 |
| 405 | 76.4 | 82.5 | 75.4 |
| 486 | 80.4 | 78.3 | 99.9 |
| 589 | 84.7 | 94.7 | 84.6 |
| 656 | 86.9 | 99.9 | 96.7 |
| 1064 | 94.1 | 80.6 | 96.1 |
| 1550 | 97.1 | 79.1 | 95.3 |
| 2500 | 98.8 | 86.9 | 83.3 |

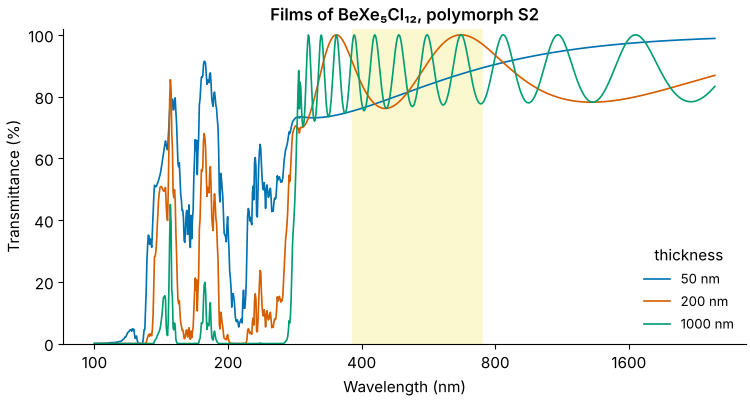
The transmittance of free-standing films of fine grains, with their interference fringes, moved up by 1.30 eV to HSE06's gap. Yellow marks the visible range.

#### Refractive index

Under the gap the principal indices are the roots of the tensor's eigenvalues, and the birefringence is the greatest less the least. The lattice's part, which lowers the index in the infrared, is left out.

| Wavelength (nm) | Least | Middle | Greatest | Mean | Birefringence |
| --- | --- | --- | --- | --- | --- |
| 355 | 1.634 | 1.748 | 1.866 | 1.749 | 0.231 |
| 405 | 1.616 | 1.719 | 1.826 | 1.720 | 0.210 |
| 486 | 1.600 | 1.695 | 1.793 | 1.696 | 0.193 |
| 589 | 1.590 | 1.680 | 1.773 | 1.681 | 0.183 |
| 656 | 1.586 | 1.674 | 1.765 | 1.675 | 0.179 |
| 1064 | 1.577 | 1.660 | 1.746 | 1.661 | 0.169 |
| 1550 | 1.574 | 1.655 | 1.740 | 1.656 | 0.167 |
| 2500 | 1.572 | 1.653 | 1.737 | 1.654 | 0.165 |
| 5000 | 1.571 | 1.652 | 1.736 | 1.653 | 0.165 |

The Abbe number is (n₅₈₉ − 1)/(n₄₈₆ − n₆₅₆) = 0.6808/0.02112 = 32. Infrared phonons and excitons, which are missing, would both lower it.

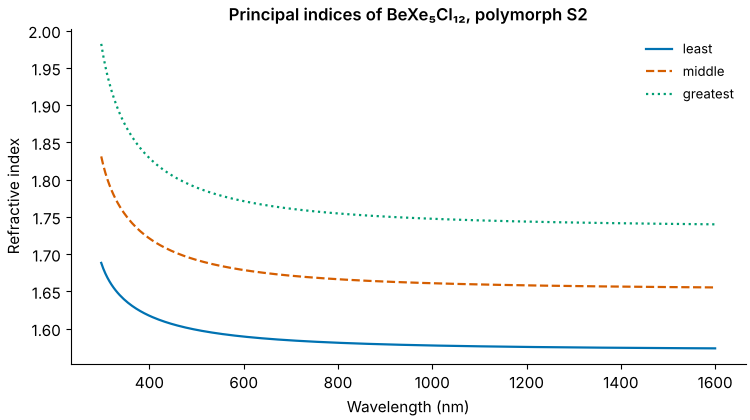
The three principal refractive indices where the crystal doesn't absorb by direct transitions, moved up by 1.30 eV to HSE06's gap. The lattice's part is left out.

Up to 3.20 eV the mean permittivity fits Sellmeier's form n² = 1.9531 + 0.7830 λ²/(λ² − 0.03727), with λ in µm, and misses by 1.9e-04 as a root mean square. From it come the group index, n − λ dn/dλ, and the dispersion of the group velocity, λ³/(2πc²) d²n/dλ². The lattice's part, which turns the dispersion negative in the infrared, is left out.

| Wavelength (nm) | Index | Group index | Dispersion (fs²/mm) |
| --- | --- | --- | --- |
| 405 | 1.722 | 1.895 | 506 |
| 486 | 1.698 | 1.801 | 326 |
| 589 | 1.682 | 1.745 | 225 |
| 656 | 1.676 | 1.725 | 189 |
| 1064 | 1.662 | 1.679 | 98 |
| 1550 | 1.658 | 1.665 | 63 |
| 2500 | 1.656 | 1.658 | 38 |

#### Excitons

The gap is indirect, so this is the exciton between the two band edges, and not the one that light makes directly. The band structure's run gave the edges' curvatures along x, y and z, as inverse masses in units of the free electron's: 0.105, 0.063, 0.016 for holes and 0.042, 0.010, 0.010 for electrons. Their means are 0.061 and 0.021, so the reduced mass is μ = 1/(0.061 + 0.021) = 12.195. With the electronic permittivity ε = 2.74, the hydrogen model binds an exciton by 13.606 eV × μ/ε² = 22166 meV, at a radius of 0.529 Å × ε/μ = 0.1 Å. That radius is under 8 Å, the least at which the model is trusted here, so the number only says that the exciton is tightly bound.

#### Error bars

Each value was found again from the coarser mesh's spectrum, and with the gap raised by its own error bar. Its error bar is the root of the sum of the two changes' squares. That covers the sampling of the Brillouin zone alone, and not along a₂ and a₃, where both meshes have the same count. The last column has each value with r²SCAN+rVV10's own gap, and so shows how much it hangs on the functional. Neither covers excitons, local fields or the lattice's motion.

|  | Finer mesh | Coarser mesh | Gap raised by its error bar | ± | With no shift |
| --- | --- | --- | --- | --- | --- |
| Mean electronic permittivity after the shift | 2.736 | 2.806 | 2.734 | 0.071 | 2.996 |
| Least principal permittivity | 2.468 | 2.478 | 2.467 | 0.010 | 2.658 |
| Greatest principal permittivity | 3.011 | 3.123 | 3.009 | 0.111 | 3.344 |
| Mean index at 589 nm | 1.6808 | 1.7023 | 1.6800 | 0.0215 | 1.7843 |
| Birefringence at 589 nm without local fields | 0.1826 | 0.2121 | 0.1822 | 0.0295 | 0.2396 |
| Abbe number | 32.2 | 32.4 | 32.4 | 0.2 | 15.3 |
| Energy at which absorption first reaches 1 per µm (eV) | 4.439 | 4.443 | 4.450 | 0.011 | 3.155 |
| Absorption 0.5 eV above the least direct gap (1/µm) | 8.58 | 8.97 | 8.62 | 0.39 | 6.10 |
| Absorption 1 eV above the least direct gap (1/µm) | 6.73 | 5.61 | 6.71 | 1.12 | 5.07 |
| Reflectance at 589 nm (%) | 6.46 | 6.77 | 6.45 | 0.31 | 7.95 |

The error bar of HSE06's gaps is the 0.0127 eV between its two meshes, and covers the mesh alone.

#### Limits

The least gap is 0.05 eV under the least direct one, and absorption between the two, which needs a phonon, is left out.

The shift rests on HSE06. Another hybrid can give another gap, which the error bars don't cover.

The exciton's radius is too small for the hydrogen model, so its binding is only a rough size.

Local fields differ between the axes, so they can change the birefringence by far more than its error bar here. A self-consistent response to a field includes them, and this spectrum doesn't.



Further known sources of error: the limited number of empty bands.

## Carrier masses of BeXe5Cl12 (S2)

The bands are VASP's, in r²SCAN, with a Hubbard U where the polymorph has one.

The values are those of state S2, which stands for the polymorph.

### The bands

The cell, in Å, is the one relaxed in r²SCAN+rVV10, with 36 atoms. Tensors below are in its Cartesian frame, directions in square brackets are the nearest short multiples of its vectors, within 8°, and k-points are fractions of its reciprocal vectors.

```
    5.2155     0.0104     0.0242
   -1.9678    13.7582     0.1737
   -1.1348    -3.3414    17.7217
```

The density was found in r²SCAN without spin–orbit coupling, in VASP, with plane waves to 500 eV on a 5×2×2 mesh. rVV10, which serves the forces, is left out.

VASP printed these iterations, with the energy, its change and the residuals:

```
       N       E                     dE             d eps       ncg     rms          rms(c)
DAV:   1    -0.403229113300E+03   -0.40323E+03   -0.60180E+00  4032   0.760E+00    0.390E+00
DAV:   2    -0.403202109900E+03    0.27003E-01   -0.18842E-01  4544   0.109E+00    0.240E+00
DAV:   3    -0.403199243325E+03    0.28666E-02   -0.76338E-02  4432   0.665E-01    0.430E-01
DAV:   4    -0.403199603206E+03   -0.35988E-03   -0.94237E-03  4408   0.254E-01    0.174E-01
DAV:   5    -0.403199328516E+03    0.27469E-03   -0.12588E-03  4584   0.890E-02    0.968E-02
DAV:   6    -0.403199270159E+03    0.58357E-04   -0.28026E-04  4208   0.532E-02    0.256E-02
DAV:   7    -0.403199262170E+03    0.79885E-05   -0.11941E-04  3136   0.318E-02    0.156E-02
DAV:   8    -0.403199252130E+03    0.10041E-04   -0.37873E-05  2504   0.212E-02    0.911E-03
DAV:   9    -0.403199244006E+03    0.81237E-05   -0.15091E-05  2720   0.195E-02    0.433E-03
DAV:  10    -0.403199243692E+03    0.31378E-06   -0.21519E-05  2352   0.121E-02
   1 F= -.40319924E+03 E0= -.40319924E+03  d E =-.129766E-13
```

Transport needs the bands' slopes within a few kT of each edge, which a uniform mesh smooths over where a valley is narrow. So the levels were found on an 8×4×4 mesh. No band bends sharply enough near an edge to need a finer spacing there. The mesh has 68 distinct k-points. 28 valence and 10 conduction bands come within 1.2 eV of the edges, and BoltzTraP2 fitted each by a Fourier series that reaches 131 Å in real space. The density, the levels and the fit took 2676 s on 16 CPUs (AMD EPYC).

These are the levels in eV that VASP returned at those k-points, beginning with the nearest to either edge. V1 is the highest valence level and C1 the lowest conduction level.

| k | V3 | V2 | V1 | C1 | C2 | C3 |
| --- | --- | --- | --- | --- | --- | --- |
| (0.5, 0, 0.5) | −1.6373 | −1.6070 | −1.5803 | 1.3977 | 1.4326 | 1.4641 |
| (0, 0.5, 0.5) | −1.7488 | −1.7131 | −1.6378 | 1.3397 | 1.4434 | 1.5601 |
| (0, 0.5, 0.25) | −1.7515 | −1.7008 | −1.6450 | 1.3399 | 1.4434 | 1.5602 |
| (0, 0.25, 0.5) | −1.7448 | −1.7038 | −1.6428 | 1.3400 | 1.4432 | 1.5622 |
| (0, 0.5, 0) | −1.7533 | −1.6858 | −1.6561 | 1.3402 | 1.4435 | 1.5602 |
| (0, 0.25, 0.25) | −1.7472 | −1.6897 | −1.6523 | 1.3403 | 1.4432 | 1.5619 |
| (0, 0.25, −0.25) | −1.7423 | −1.7117 | −1.6420 | 1.3403 | 1.4433 | 1.5624 |
| (0.5, 0, 0.25) | −1.6408 | −1.6054 | −1.5810 | 1.3976 | 1.4326 | 1.4639 |
| (0, 0, 0.5) | −1.7416 | −1.6926 | −1.6496 | 1.3404 | 1.4431 | 1.5644 |
| (0, 0.25, 0) | −1.7458 | −1.6974 | −1.6504 | 1.3406 | 1.4432 | 1.5621 |
| (0, 0, 0.25) | −1.7396 | −1.7011 | −1.6478 | 1.3407 | 1.4430 | 1.5645 |
| (0, 0, 0) | −1.7359 | −1.7110 | −1.6464 | 1.3410 | 1.4429 | 1.5646 |
| (0.5, 0, 0) | −1.6446 | −1.6040 | −1.5817 | 1.3975 | 1.4327 | 1.4637 |
| (0.5, 0.25, 0.5) | −1.6445 | −1.6110 | −1.5827 | 1.3978 | 1.4324 | 1.4630 |
| (0.5, 0.25, 0.25) | −1.6501 | −1.6094 | −1.5830 | 1.3977 | 1.4325 | 1.4627 |
| (0.125, 0.5, −0.25) | −1.7446 | −1.7019 | −1.6386 | 1.3434 | 1.4432 | 1.5532 |
| (0.125, −0.25, −0.25) | −1.7392 | −1.6836 | −1.6468 | 1.3434 | 1.4429 | 1.5541 |
| (0.125, 0.5, 0.5) | −1.7378 | −1.6969 | −1.6416 | 1.3435 | 1.4433 | 1.5536 |
| (0.125, −0.25, 0.5) | −1.7389 | −1.6969 | −1.6396 | 1.3436 | 1.4429 | 1.5542 |
| (0.5, 0.25, −0.25) | −1.6396 | −1.6115 | −1.5844 | 1.3977 | 1.4326 | 1.4629 |
| (0.125, 0.5, 0) | −1.7460 | −1.6843 | −1.6505 | 1.3439 | 1.4432 | 1.5528 |
| (0.125, −0.25, 0) | −1.7344 | −1.6668 | −1.6627 | 1.3439 | 1.4429 | 1.5546 |
| (0.5, 0.25, 0) | −1.6445 | −1.6097 | −1.5847 | 1.3976 | 1.4327 | 1.4625 |
| (0.125, 0.5, 0.25) | −1.7403 | −1.6734 | −1.6591 | 1.3441 | 1.4433 | 1.5532 |
| (0.125, −0.25, 0.25) | −1.7325 | −1.6897 | −1.6461 | 1.3441 | 1.4428 | 1.5547 |
| (0.125, 0, −0.25) | −1.7326 | −1.6688 | −1.6588 | 1.3453 | 1.4429 | 1.5565 |
| (0.125, 0.25, 0.5) | −1.7377 | −1.6756 | −1.6554 | 1.3453 | 1.4433 | 1.5556 |
| (0.125, 0.25, −0.25) | −1.7348 | −1.6943 | −1.6434 | 1.3453 | 1.4432 | 1.5556 |
| (0.125, 0, 0.5) | −1.7370 | −1.6788 | −1.6510 | 1.3454 | 1.4429 | 1.5565 |
| (0.5, 0.5, 0.5) | −1.6610 | −1.6112 | −1.5862 | 1.3979 | 1.4322 | 1.4619 |
| (0.125, 0, 0) | −1.7299 | −1.6871 | −1.6482 | 1.3457 | 1.4429 | 1.5570 |
| (0.125, 0.25, 0) | −1.7397 | −1.6973 | −1.6440 | 1.3457 | 1.4433 | 1.5558 |
| (0.125, 0.25, 0.25) | −1.7424 | −1.6792 | −1.6551 | 1.3457 | 1.4434 | 1.5558 |
| (0.125, 0, 0.25) | −1.7351 | −1.6929 | −1.6449 | 1.3458 | 1.4429 | 1.5571 |
| (0.5, 0.5, 0.25) | −1.6548 | −1.6114 | −1.5872 | 1.3978 | 1.4325 | 1.4617 |
| (0.5, 0.5, 0) | −1.6496 | −1.6118 | −1.5881 | 1.3977 | 1.4328 | 1.4615 |
| (0.375, 0, 0.5) | −1.6690 | −1.6462 | −1.5908 | 1.3799 | 1.4359 | 1.4907 |
| (0.375, −0.25, 0) | −1.6676 | −1.6515 | −1.5908 | 1.3789 | 1.4361 | 1.4896 |
| (0.375, 0, −0.25) | −1.6694 | −1.6463 | −1.5909 | 1.3798 | 1.4358 | 1.4910 |
| (0.375, −0.25, 0.25) | −1.6654 | −1.6530 | −1.5911 | 1.3790 | 1.4360 | 1.4897 |
| (0.375, 0, 0.25) | −1.6707 | −1.6438 | −1.5914 | 1.3798 | 1.4362 | 1.4902 |
| (0.375, −0.25, −0.25) | −1.6673 | −1.6517 | −1.5916 | 1.3790 | 1.4360 | 1.4900 |
| (0.375, 0, 0) | −1.6712 | −1.6439 | −1.5917 | 1.3796 | 1.4361 | 1.4904 |
| (0.375, −0.25, 0.5) | −1.6652 | −1.6532 | −1.5919 | 1.3792 | 1.4359 | 1.4901 |
| (0.375, 0.25, 0.5) | −1.6741 | −1.6492 | −1.5949 | 1.3789 | 1.4368 | 1.4895 |
| (0.375, 0.5, 0.25) | −1.6711 | −1.6542 | −1.5949 | 1.3781 | 1.4368 | 1.4888 |
| (0.375, 0.25, 0.25) | −1.6746 | −1.6476 | −1.5950 | 1.3789 | 1.4370 | 1.4892 |
| (0.375, 0.5, 0) | −1.6703 | −1.6539 | −1.5960 | 1.3780 | 1.4368 | 1.4886 |
| (0.375, 0.5, 0.5) | −1.6726 | −1.6534 | −1.5963 | 1.3782 | 1.4368 | 1.4889 |
| (0.25, 0.5, −0.25) | −1.7297 | −1.6871 | −1.6191 | 1.3557 | 1.4415 | 1.5287 |
| (0.25, 0.5, 0) | −1.7279 | −1.6856 | −1.6195 | 1.3560 | 1.4416 | 1.5285 |
| (0.25, 0.5, 0.5) | −1.7264 | −1.6826 | −1.6224 | 1.3560 | 1.4414 | 1.5288 |
| (0.25, 0.5, 0.25) | −1.7250 | −1.6809 | −1.6229 | 1.3563 | 1.4416 | 1.5287 |
| (0.25, −0.25, −0.25) | −1.7241 | −1.6812 | −1.6179 | 1.3563 | 1.4409 | 1.5297 |
| (0.375, 0.25, −0.25) | −1.6711 | −1.6496 | −1.5970 | 1.3788 | 1.4366 | 1.4897 |
| (0.375, 0.25, 0) | −1.6720 | −1.6476 | −1.5971 | 1.3787 | 1.4368 | 1.4894 |
| (0.25, −0.25, 0) | −1.7204 | −1.6781 | −1.6200 | 1.3566 | 1.4410 | 1.5291 |
| (0.25, −0.25, 0.5) | −1.7274 | −1.6816 | −1.6179 | 1.3567 | 1.4411 | 1.5296 |
| (0.375, 0.5, −0.25) | −1.6717 | −1.6531 | −1.5974 | 1.3781 | 1.4368 | 1.4887 |
| (0.25, −0.25, 0.25) | −1.7234 | −1.6786 | −1.6201 | 1.3569 | 1.4413 | 1.5290 |
| (0.25, 0.25, −0.25) | −1.7267 | −1.6762 | −1.6232 | 1.3578 | 1.4417 | 1.5301 |
| (0.25, 0.25, 0) | −1.7292 | −1.6802 | −1.6204 | 1.3580 | 1.4415 | 1.5303 |
| (0.25, 0.25, 0.5) | −1.7258 | −1.6749 | −1.6244 | 1.3581 | 1.4416 | 1.5298 |
| (0.25, 0.25, 0.25) | −1.7283 | −1.6790 | −1.6214 | 1.3582 | 1.4415 | 1.5300 |
| (0.25, 0, −0.25) | −1.7206 | −1.6715 | −1.6218 | 1.3585 | 1.4411 | 1.5311 |
| (0.25, 0, 0) | −1.7230 | −1.6726 | −1.6210 | 1.3586 | 1.4409 | 1.5310 |
| (0.25, 0, 0.5) | −1.7244 | −1.6749 | −1.6196 | 1.3588 | 1.4413 | 1.5305 |
| (0.25, 0, 0.25) | −1.7275 | −1.6760 | −1.6188 | 1.3589 | 1.4412 | 1.5304 |

BoltzTraP2 returned −1.5803 eV for the valence band's top and 1.3397 eV for the conduction band's bottom. Their difference is a gap of 2.920 eV, against 2.914 eV in the run that relaxed the cell, which had rVV10 and other settings. A semilocal gap is too narrow, and a hybrid functional widens it by mixing in exact exchange. In separate runs in our DFT code, the dielectric-dependent hybrid of r²SCAN made this state's gap 3.523 eV wider than r²SCAN did, so for transport the two sides were moved that much further apart. That matters only for carriers that heat excites across it, and leaves the masses as they are.

A series can swing between its points, so 40 further k-points beside the edges were calculated and kept out of the fit:

| k | V1 calculated | V1 fitted | C1 calculated | C1 fitted |
| --- | --- | --- | --- | --- |
| (0.004, −0.018, −0.011) | −1.6465 | −1.6465 | 1.3410 | 1.3410 |
| (−0.02, −0.013, 0.028) | −1.6465 | −1.6469 | 1.3411 | 1.3411 |
| (−0.012, 0.048, −0.071) | −1.6461 | −1.6464 | 1.3410 | 1.3410 |
| (−0.051, 0.088, 0.057) | −1.6506 | −1.6532 | 1.3415 | 1.3414 |
| (0.004, −0.018, 0.239) | −1.6470 | −1.6470 | 1.3407 | 1.3407 |
| (−0.02, −0.013, 0.278) | −1.6484 | −1.6491 | 1.3407 | 1.3407 |
| (−0.012, 0.048, 0.179) | −1.6490 | −1.6493 | 1.3408 | 1.3408 |
| (−0.051, 0.088, 0.307) | −1.6528 | −1.6527 | 1.3410 | 1.3410 |
| (0.004, 0.232, 0.489) | −1.6439 | −1.6441 | 1.3401 | 1.3401 |
| (−0.02, 0.237, −0.472) | −1.6419 | −1.6415 | 1.3400 | 1.3400 |
| (−0.012, 0.298, 0.429) | −1.6427 | −1.6429 | 1.3399 | 1.3398 |
| (−0.051, 0.338, −0.443) | −1.6394 | −1.6397 | 1.3402 | 1.3402 |
| (0.004, 0.482, 0.239) | −1.6464 | −1.6465 | 1.3400 | 1.3399 |
| (−0.02, 0.487, 0.278) | −1.6427 | −1.6425 | 1.3399 | 1.3399 |
| (−0.012, −0.452, 0.179) | −1.6466 | −1.6469 | 1.3401 | 1.3401 |
| (−0.051, −0.412, 0.307) | −1.6397 | −1.6398 | 1.3407 | 1.3406 |
| (0.004, 0.482, 0.489) | −1.6379 | −1.6379 | 1.3397 | 1.3397 |
| (−0.02, 0.487, −0.472) | −1.6382 | −1.6385 | 1.3398 | 1.3398 |
| (−0.012, −0.452, 0.429) | −1.6381 | −1.6380 | 1.3398 | 1.3398 |
| (−0.051, −0.412, −0.443) | −1.6427 | −1.6456 | 1.3407 | 1.3406 |
| (−0.496, −0.018, −0.011) | −1.5817 | −1.5817 | 1.3975 | 1.3975 |
| (0.48, −0.013, 0.028) | −1.5819 | −1.5820 | 1.3969 | 1.3969 |
| (0.488, 0.048, −0.071) | −1.5821 | −1.5820 | 1.3973 | 1.3973 |
| (0.449, 0.088, 0.057) | −1.5853 | −1.5848 | 1.3931 | 1.3936 |
| (−0.496, −0.018, 0.239) | −1.5811 | −1.5811 | 1.3976 | 1.3976 |
| (0.48, −0.013, 0.278) | −1.5812 | −1.5813 | 1.3970 | 1.3970 |
| (0.488, 0.048, 0.179) | −1.5816 | −1.5815 | 1.3973 | 1.3973 |
| (0.449, 0.088, 0.307) | −1.5838 | −1.5834 | 1.3933 | 1.3937 |
| (−0.496, −0.018, 0.489) | −1.5803 | −1.5803 | 1.3977 | 1.3977 |
| (0.48, −0.013, −0.472) | −1.5806 | −1.5805 | 1.3971 | 1.3971 |
| (0.488, 0.048, 0.429) | −1.5806 | −1.5806 | 1.3974 | 1.3974 |
| (0.449, 0.088, −0.443) | −1.5835 | −1.5830 | 1.3933 | 1.3938 |
| (−0.496, 0.232, 0.239) | −1.5827 | −1.5827 | 1.3977 | 1.3977 |
| (0.48, 0.237, 0.278) | −1.5836 | −1.5833 | 1.3968 | 1.3970 |
| (0.488, 0.298, 0.179) | −1.5849 | −1.5848 | 1.3973 | 1.3974 |
| (0.449, 0.338, 0.307) | −1.5876 | −1.5868 | 1.3929 | 1.3935 |
| (−0.496, 0.232, 0.489) | −1.5823 | −1.5823 | 1.3978 | 1.3978 |
| (0.48, 0.237, −0.472) | −1.5836 | −1.5832 | 1.3969 | 1.3971 |
| (0.488, 0.298, 0.429) | −1.5839 | −1.5837 | 1.3974 | 1.3975 |
| (0.449, 0.338, −0.443) | −1.5882 | −1.5874 | 1.3930 | 1.3935 |

Over all the bands, weighted by how near each level is to its edge, the root mean square miss is 1.1 meV. The series doesn't overshoot the calculated edges.

### Valleys and band edges

A valley is a minimum of a band's distance from the gap. Minima with a barrier of under 15 meV between them count as one valley, which is placed at a point of symmetry if it holds one, and its depth is that of its lowest point. These lie within 0.3 eV of their edge. Copies are those that symmetry makes, less any that are joined in that way, and more copies or bands hold more carriers at the same energy.

| Carriers | k | Depth (eV) | Copies | Bands |
| --- | --- | --- | --- | --- |
| holes | (0.5, 0, 0.5) | 0.000 | 1 | 1 |
| holes | (0.5, 0, 0) | 0.024 | 1 | 1 |
| holes | (0.5, 0, 0.5) | 0.057 | 1 | 1 |
| holes | (0.5, 0.5, 0.5) | 0.105 | 1 | 1 |
| holes | (0.5, 0.5, 0) | 0.123 | 1 | 2 |
| holes | (0.5, 0.5, 0.5) | 0.168 | 1 | 1 |
| holes | (0.5, 0, 0.5) | 0.184 | 1 | 1 |
| holes | (0.5, 0.5, 0.5) | 0.197 | 1 | 1 |
| holes | (0.5, 0.5, 0) | 0.229 | 1 | 1 |
| holes | (0.5, 0.5, 0.5) | 0.240 | 1 | 1 |
| electrons | (0, 0.5, 0.5) | 0.000 | 1 | 1 |
| electrons | (0.5, 0.5, 0.5) | 0.093 | 1 | 1 |
| electrons | (0.5, 0.5, 0) | 0.122 | 1 | 1 |
| electrons | (0.5, 0.5, 0.5) | 0.174 | 1 | 1 |
| electrons | (0.5, 0, 0) | 0.214 | 1 | 2 |
| electrons | (0.5, 0, 0.5) | 0.249 | 1 | 1 |

The highest valence band is 0.08 eV wide among the calculated points, and the lowest conduction band 0.06 eV.

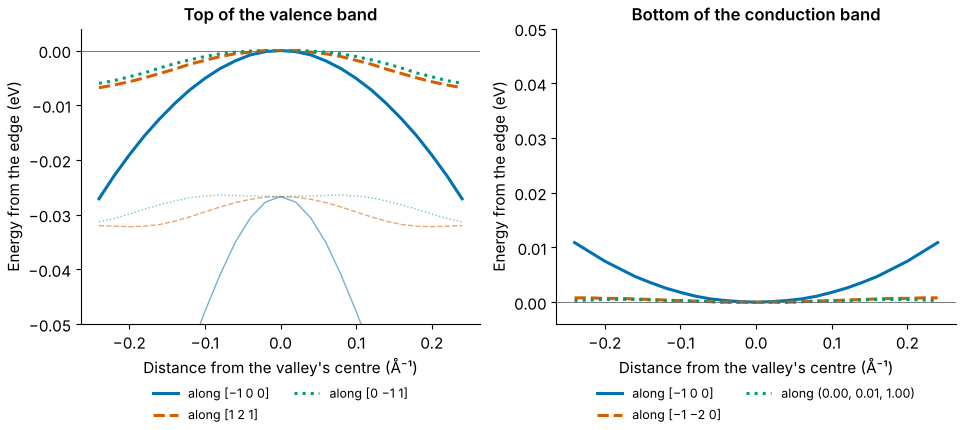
The interpolated bands of BeXe5Cl12 (S2) near each edge, in r²SCAN, along the three principal axes of that side's conductivity. Thick lines are the band at the edge, and thin ones any of the next three that come into view. The two panels have their own scales.

The band at the holes' edge, in eV from that edge, through k = (0.5, 0, 0.5):

| Distance (Å⁻¹) | Along [−1 0 0] | Along [1 2 1] | Along [0 −1 1] |
| --- | --- | --- | --- |
| −0.24 | −0.0271 | −0.0068 | −0.0060 |
| −0.22 | −0.0229 | −0.0063 | −0.0055 |
| −0.20 | −0.0191 | −0.0057 | −0.0048 |
| −0.18 | −0.0156 | −0.0050 | −0.0041 |
| −0.16 | −0.0125 | −0.0042 | −0.0032 |
| −0.14 | −0.0097 | −0.0034 | −0.0024 |
| −0.12 | −0.0072 | −0.0025 | −0.0017 |
| −0.10 | −0.0051 | −0.0018 | −0.0011 |
| −0.08 | −0.0033 | −0.0011 | −0.0006 |
| −0.06 | −0.0019 | −0.0006 | −0.0003 |
| −0.04 | −0.0008 | −0.0003 | −0.0001 |
| −0.02 | −0.0002 | 0.0000 | 0.0000 |
| 0.00 | 0.0000 | 0.0000 | 0.0000 |
| 0.02 | −0.0002 | 0.0000 | 0.0000 |
| 0.04 | −0.0008 | −0.0003 | −0.0001 |
| 0.06 | −0.0019 | −0.0006 | −0.0003 |
| 0.08 | −0.0033 | −0.0011 | −0.0006 |
| 0.10 | −0.0051 | −0.0018 | −0.0011 |
| 0.12 | −0.0072 | −0.0025 | −0.0017 |
| 0.14 | −0.0097 | −0.0034 | −0.0024 |
| 0.16 | −0.0125 | −0.0042 | −0.0032 |
| 0.18 | −0.0156 | −0.0050 | −0.0041 |
| 0.20 | −0.0191 | −0.0057 | −0.0048 |
| 0.22 | −0.0229 | −0.0063 | −0.0055 |
| 0.24 | −0.0271 | −0.0068 | −0.0060 |

Its rise is its mean move away from the gap at ±0.04 Å⁻¹, and a parabola has m/mₑ = 3.81 eV Å² × k² over that rise. These masses are the fitted series' at this one point, and the next section's average over all the warm carriers. A rise that is smaller than the fit's miss of 1.1 meV gives only a rough one.

| Along | Rise (meV) | Mass (mₑ) |
| --- | --- | --- |
| [−1 0 0] | 0.80 | 7.6 |
| [1 2 1] | 0.30 | 20 |
| [0 −1 1] | 0.10 | flat |

The band at the electrons' edge, in eV from that edge, through k = (0, 0.5, 0.5):

| Distance (Å⁻¹) | Along [−1 0 0] | Along [−1 −2 0] | Along (0.00, 0.01, 1.00) |
| --- | --- | --- | --- |
| −0.24 | 0.0109 | 0.0008 | 0.0003 |
| −0.22 | 0.0092 | 0.0008 | 0.0004 |
| −0.20 | 0.0075 | 0.0007 | 0.0005 |
| −0.18 | 0.0061 | 0.0007 | 0.0005 |
| −0.16 | 0.0047 | 0.0006 | 0.0005 |
| −0.14 | 0.0036 | 0.0005 | 0.0004 |
| −0.12 | 0.0026 | 0.0004 | 0.0003 |
| −0.10 | 0.0018 | 0.0003 | 0.0003 |
| −0.08 | 0.0011 | 0.0002 | 0.0002 |
| −0.06 | 0.0006 | 0.0001 | 0.0001 |
| −0.04 | 0.0003 | 0.0000 | 0.0000 |
| −0.02 | 0.0001 | 0.0000 | 0.0000 |
| 0.00 | 0.0000 | 0.0000 | 0.0000 |
| 0.02 | 0.0001 | 0.0000 | 0.0000 |
| 0.04 | 0.0003 | 0.0000 | 0.0000 |
| 0.06 | 0.0006 | 0.0001 | 0.0001 |
| 0.08 | 0.0011 | 0.0002 | 0.0002 |
| 0.10 | 0.0018 | 0.0003 | 0.0003 |
| 0.12 | 0.0026 | 0.0004 | 0.0003 |
| 0.14 | 0.0036 | 0.0005 | 0.0004 |
| 0.16 | 0.0047 | 0.0006 | 0.0005 |
| 0.18 | 0.0061 | 0.0007 | 0.0005 |
| 0.20 | 0.0075 | 0.0007 | 0.0005 |
| 0.22 | 0.0092 | 0.0008 | 0.0004 |
| 0.24 | 0.0109 | 0.0008 | 0.0003 |

Its rises and masses are found in the same way. A rise that is smaller than the fit's miss gives only a rough mass.

| Along | Rise (meV) | Mass (mₑ) |
| --- | --- | --- |
| [−1 0 0] | 0.30 | 20 |
| [−1 −2 0] | 0.00 | flat |
| (0.00, 0.01, 1.00) | 0.00 | flat |

### Effective masses

The mass that counts for conduction averages over every valley and band that the carriers occupy. With one time τ between collisions, σ = ne²τ/m, so the calculated σ/τ and n give the tensor 1/m without any knowledge of τ.

For holes at 300 K, BoltzTraP2 returned these densities and conductivities, with σ/τ in 10¹⁶ S/(m s):

| Fermi level into the band (eV) | Holes per cm³ | xx | xy | xz | yy | yz | zz |
| --- | --- | --- | --- | --- | --- | --- | --- |
| −0.280 | 1.34×10¹⁶ | 0.0046 | −0.0001 | −0.0001 | 0.0003 | 0.0001 | 0.0002 |
| −0.260 | 2.91×10¹⁶ | 0.0101 | −0.0002 | −0.0002 | 0.0006 | 0.0002 | 0.0005 |
| −0.240 | 6.31×10¹⁶ | 0.0218 | −0.0005 | −0.0003 | 0.0013 | 0.0004 | 0.0011 |
| −0.220 | 1.37×10¹⁷ | 0.0472 | −0.0011 | −0.0007 | 0.0029 | 0.0009 | 0.0025 |
| −0.200 | 2.96×10¹⁷ | 0.1024 | −0.0024 | −0.0016 | 0.0062 | 0.0020 | 0.0054 |
| −0.180 | 6.42×10¹⁷ | 0.2219 | −0.0052 | −0.0034 | 0.0135 | 0.0043 | 0.0117 |
| −0.160 | 1.39×10¹⁸ | 0.4807 | −0.0113 | −0.0073 | 0.0292 | 0.0093 | 0.0254 |
| −0.140 | 3.01×10¹⁸ | 1.0406 | −0.0244 | −0.0158 | 0.0632 | 0.0202 | 0.0549 |
| −0.120 | 6.52×10¹⁸ | 2.2497 | −0.0526 | −0.0343 | 0.1366 | 0.0437 | 0.1189 |
| −0.100 | 1.40×10¹⁹ | 4.8487 | −0.1131 | −0.0742 | 0.2938 | 0.0945 | 0.2571 |
| −0.080 | 3.01×10¹⁹ | 10.3822 | −0.2409 | −0.1602 | 0.6264 | 0.2041 | 0.5543 |
| −0.060 | 6.36×10¹⁹ | 21.9316 | −0.5035 | −0.3445 | 1.3124 | 0.4388 | 1.1879 |

Between those rows, the 1.0×10¹⁷ holes per cm³ of a net doping of 10¹⁷ have this σ/τ, in the same unit:

```
    0.034537    -0.000810    -0.000525
   -0.000810     0.002100     0.000669
   -0.000525     0.000669     0.001821
```

Dividing by ne²/mₑ = 0.2818, also in that unit, gives 1/m in 1/mₑ:

```
    0.12256    -0.00287    -0.00186
   -0.00287     0.00745     0.00237
   -0.00186     0.00237     0.00646
```

Its principal masses are 8.2 along [1 0 0], over 30 along [1 2 1] and over 30 along [0 −1 1]. The conductivity mass of grains side by side is their harmonic mean, 22.0 mₑ. The Fermi level lies 0.228 eV from the edge, inside the gap, where one parabolic band of free electrons would hold 3.70×10¹⁵ per cm³. The density-of-states mass is therefore (1.00×10¹⁷/3.70×10¹⁵)^(2/3) = 9.01 mₑ.

With four different tenths of the k-points left out of the fit, though never the two at the edges, the conductivity mass is 22.32, 22.40, 21.87 and 22.05. Its largest change, 0.41 mₑ, is taken as the error from the sampling.

For electrons at 300 K, BoltzTraP2 returned these densities and conductivities, with σ/τ in 10¹⁶ S/(m s):

| Fermi level into the band (eV) | Electrons per cm³ | xx | xy | xz | yy | yz | zz |
| --- | --- | --- | --- | --- | --- | --- | --- |
| −0.290 | 1.15×10¹⁶ | 0.0012 | 0.0000 | 0.0000 | 0.0000 | 0.0000 | 0.0000 |
| −0.270 | 2.50×10¹⁶ | 0.0026 | 0.0000 | 0.0000 | 0.0000 | 0.0000 | 0.0000 |
| −0.250 | 5.42×10¹⁶ | 0.0057 | 0.0000 | 0.0000 | 0.0001 | 0.0000 | 0.0000 |
| −0.230 | 1.17×10¹⁷ | 0.0123 | 0.0000 | 0.0000 | 0.0002 | 0.0000 | 0.0000 |
| −0.210 | 2.54×10¹⁷ | 0.0268 | 0.0000 | 0.0001 | 0.0004 | 0.0000 | 0.0000 |
| −0.190 | 5.51×10¹⁷ | 0.0580 | 0.0001 | 0.0002 | 0.0009 | 0.0000 | 0.0001 |
| −0.170 | 1.19×10¹⁸ | 0.1256 | 0.0002 | 0.0005 | 0.0020 | 0.0000 | 0.0002 |
| −0.150 | 2.59×10¹⁸ | 0.2720 | 0.0004 | 0.0011 | 0.0044 | 0.0000 | 0.0005 |
| −0.130 | 5.59×10¹⁸ | 0.5877 | 0.0009 | 0.0024 | 0.0094 | −0.0001 | 0.0010 |
| −0.110 | 1.21×10¹⁹ | 1.2657 | 0.0020 | 0.0051 | 0.0202 | −0.0001 | 0.0021 |
| −0.090 | 2.59×10¹⁹ | 2.7056 | 0.0044 | 0.0109 | 0.0429 | −0.0003 | 0.0044 |
| −0.070 | 5.48×10¹⁹ | 5.6934 | 0.0094 | 0.0230 | 0.0890 | −0.0006 | 0.0091 |

Between those rows, the 1.0×10¹⁷ electrons per cm³ of a net doping of 10¹⁷ have this σ/τ, in the same unit:

```
    0.010519     0.000017     0.000042
    0.000017     0.000169    -0.000001
    0.000042    -0.000001     0.000018
```

Dividing by ne²/mₑ = 0.2818, also in that unit, gives 1/m in 1/mₑ:

```
    0.03733     0.00006     0.00015
    0.00006     0.00060     0.00000
    0.00015     0.00000     0.00006
```

Its principal masses are 27 along [1 0 0], over 30 along [1 2 0] and over 30 along (0.00, 0.01, 1.00). The conductivity mass of grains side by side is their harmonic mean, 79.0 mₑ, which says only that the band is flat and its carriers are localised. The Fermi level lies 0.234 eV from the edge, inside the gap, where one parabolic band of free electrons would hold 2.92×10¹⁵ per cm³. The density-of-states mass is therefore (1.00×10¹⁷/2.92×10¹⁵)^(2/3) = 10.5 mₑ.

With four different tenths of the k-points left out of the fit, though never the two at the edges, the conductivity mass is 78.95, 79.11, 79.08 and 78.96. Its largest change, 0.15 mₑ, is taken as the error from the sampling. BoltzTraP2's four fits and sums, for both carriers, took 20 s on 4 CPUs (AMD EPYC).

Hotter carriers reach further from the edge, where a band is no longer a parabola and other valleys begin:

| Carriers | T (K) | Lightest | Middle | Heaviest | Conductivity mass | Density-of-states mass |
| --- | --- | --- | --- | --- | --- | --- |
| holes | 300 | 8.15 | over 30 | over 30 | 22.0 | 9.01 |
| holes | 600 | 10.3 | over 30 | over 30 | 27.4 | 7.83 |
| holes | 900 | 11.9 | over 30 | over 30 | over 30 | 7.38 |
| electrons | 300 | 26.8 | over 30 | over 30 | over 30 | 10.5 |
| electrons | 600 | over 30 | over 30 | over 30 | over 30 | 7.42 |
| electrons | 900 | over 30 | over 30 | over 30 | over 30 | 6.47 |

### The undoped crystal

A band holds carriers as N = 2(m kT/2πħ²)^(3/2) levels at its edge would, with m the density-of-states mass above. Heat then excites nᵢ = √(N_c N_v) exp(−E_g/2kT) of each kind. The gap is 2.920 + 3.523 = 6.443 eV, with the correction from the dielectric-dependent hybrid of r²SCAN, and is kept at its value for atoms at rest. Hybrids differ in how much exact exchange they mix in, and so in the gap. In the calculation of this polymorph's optics, HSE06 widens it by 4.212 − 2.908 = 1.304 eV. That would multiply nᵢ at 300 K by exp((3.523 − 1.304) eV/2kT), which is about 4.4×10¹⁸, and shows how uncertain nᵢ is.

| T (K) | N_c (per cm³) | N_v (per cm³) | E_g/2kT | nᵢ (per cm³) | Fermi level above the valence top (eV) |
| --- | --- | --- | --- | --- | --- |
| 300 | 8.58×10²⁰ | 6.79×10²⁰ | 124.61 | 5.80×10⁻³⁴ | 3.218 |
| 600 | 1.44×10²¹ | 1.56×10²¹ | 62.31 | 1.30×10⁻⁶ | 3.224 |
| 900 | 2.15×10²¹ | 2.61×10²¹ | 41.54 | 2160 | 3.229 |

### Limits

A mass's error bar is its largest change when a tenth of the k-points is left out of the fit. That covers the sampling alone, and not the functional or the model. Two of the holes' bands meet within 0.1 eV of the edge. The series rounds such a crossing, which can move the mass by more than its error bar. No Boltzmann mobility is given for holes. The holes' conductivity mass is over 3 electron masses, so they would go only about an atomic spacing between collisions, and band transport doesn't describe them. No Boltzmann mobility is given for electrons. The electrons' conductivity mass is over 3 electron masses, so they would go only about an atomic spacing between collisions, and band transport doesn't describe them. Whether the crystal can be doped is a question for its defects.

## Thermoelectric transport in BeXe5Cl12 (S2)

The bands are VASP's, in r²SCAN, with a Hubbard U where the polymorph has one.

The values are those of state S2, which stands for the polymorph. The bands, and any rates of scattering, are those of the calculation of the carriers.

### From the bands alone

The Seebeck coefficient S is the mean entropy that a carrier takes with it, over its charge. It depends on how the time between collisions changes with energy, and not on its size, so with few carriers, all of one kind, the bands nearly settle it. Rigid bands are filled to each doping. Two simple models show how much it hangs on the scattering: one time for all carriers, and a rate in proportion to the density of states, as sound waves give. σ/τ is the conductivity for each second of that one time. A mean S is tr(σS)/tr σ, in which each direction counts by its conductivity, so off-diagonal terms can put it outside the three entries shown. The second model's rate can turn the sign of S, which is that model's doing and no prediction. Where heat excites about as many carriers as the doping gives, electrons and holes cancel in S, which then hangs on the gap and on the ratio of their times.

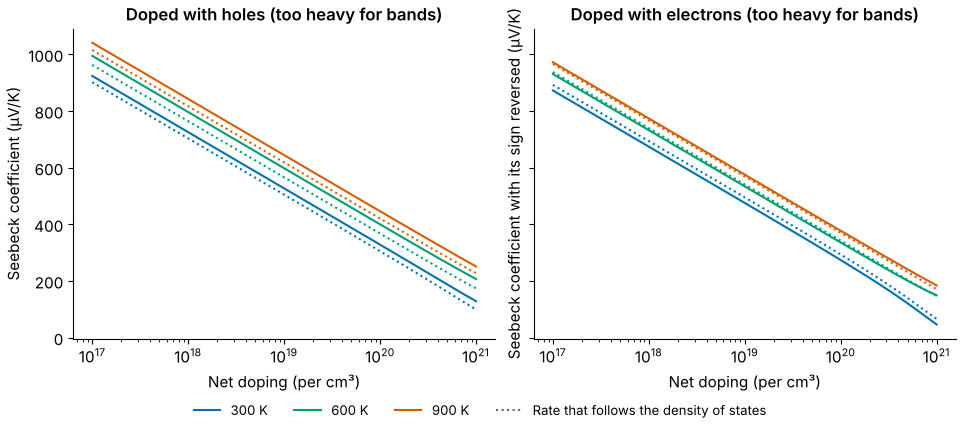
The Seebeck coefficient of BeXe5Cl12 (S2) from its bands alone, for grains side by side. Solid lines give every carrier the same time between collisions, and dotted ones a rate of scattering in proportion to the density of states. Where the carriers are too heavy for bands, the values are only formal.

With holes, which are too heavy for band transport, so that these are formal values, BoltzTraP2's sums give the following, with S in μV/K:

| T (K) | Net doping per cm³ | Fermi level into the band (eV) | S xx | S yy | S zz | Mean S | Mean S in the second model | σ/τ (S/(m s)) |
| --- | --- | --- | --- | --- | --- | --- | --- | --- |
| 300 | 10¹⁷ | −0.228 | +920 | +899 | +1000 | +924 | +902 | 1.28×10¹⁴ |
| 300 | 3×10¹⁷ | −0.200 | +826 | +804 | +905 | +829 | +807 | 3.85×10¹⁴ |
| 300 | 10¹⁸ | −0.169 | +722 | +701 | +802 | +726 | +703 | 1.28×10¹⁵ |
| 300 | 3×10¹⁸ | −0.140 | +627 | +606 | +707 | +631 | +609 | 3.85×10¹⁵ |
| 300 | 10¹⁹ | −0.109 | +523 | +503 | +603 | +527 | +505 | 1.28×10¹⁶ |
| 300 | 3×10¹⁹ | −0.080 | +429 | +409 | +508 | +432 | +410 | 3.84×10¹⁶ |
| 300 | 10²⁰ | −0.048 | +324 | +308 | +402 | +328 | +305 | 1.28×10¹⁷ |
| 300 | 3×10²⁰ | −0.015 | +228 | +221 | +301 | +233 | +208 | 3.80×10¹⁷ |
| 300 | 10²¹ | +0.030 | +123 | +135 | +172 | +129 | +99 | 1.19×10¹⁸ |
| 600 | 10¹⁷ | −0.499 | +996 | +974 | +998 | +995 | +963 | 1.03×10¹⁴ |
| 600 | 3×10¹⁷ | −0.442 | +901 | +880 | +903 | +900 | +868 | 3.08×10¹⁴ |
| 600 | 10¹⁸ | −0.380 | +798 | +776 | +799 | +797 | +764 | 1.03×10¹⁵ |
| 600 | 3×10¹⁸ | −0.323 | +703 | +681 | +705 | +702 | +670 | 3.08×10¹⁵ |
| 600 | 10¹⁹ | −0.261 | +599 | +578 | +601 | +598 | +566 | 1.03×10¹⁶ |
| 600 | 3×10¹⁹ | −0.204 | +505 | +483 | +506 | +504 | +471 | 3.08×10¹⁶ |
| 600 | 10²⁰ | −0.140 | +401 | +380 | +401 | +400 | +368 | 1.02×10¹⁷ |
| 600 | 3×10²⁰ | −0.081 | +308 | +286 | +304 | +306 | +274 | 3.02×10¹⁷ |
| 600 | 10²¹ | −0.008 | +210 | +185 | +194 | +207 | +174 | 9.55×10¹⁷ |
| 900 | 10¹⁷ | −0.789 | +1045 | +1015 | +1019 | +1041 | +1015 | 8.84×10¹³ |
| 900 | 3×10¹⁷ | −0.704 | +950 | +920 | +924 | +947 | +921 | 2.65×10¹⁴ |
| 900 | 10¹⁸ | −0.610 | +846 | +817 | +821 | +843 | +817 | 8.84×10¹⁴ |
| 900 | 3×10¹⁸ | −0.525 | +752 | +722 | +726 | +748 | +722 | 2.65×10¹⁵ |
| 900 | 10¹⁹ | −0.432 | +648 | +618 | +622 | +645 | +619 | 8.84×10¹⁵ |
| 900 | 3×10¹⁹ | −0.346 | +553 | +524 | +528 | +550 | +524 | 2.65×10¹⁶ |
| 900 | 10²⁰ | −0.252 | +450 | +420 | +423 | +446 | +421 | 8.80×10¹⁶ |
| 900 | 3×10²⁰ | −0.164 | +356 | +326 | +328 | +352 | +327 | 2.62×10¹⁷ |
| 900 | 10²¹ | −0.062 | +255 | +224 | +222 | +251 | +228 | 8.46×10¹⁷ |

With four different tenths of the k-points left out of the fit, the mean S at 300 K and 10¹⁹ holes per cm³ is +526.0, +526.2, +527.2 and +526.8.

With electrons, which are too heavy for band transport, so that these are formal values, BoltzTraP2's sums give the following, with S in μV/K:

| T (K) | Net doping per cm³ | Fermi level into the band (eV) | S xx | S yy | S zz | Mean S | Mean S in the second model | σ/τ (S/(m s)) |
| --- | --- | --- | --- | --- | --- | --- | --- | --- |
| 300 | 10¹⁷ | −0.234 | −873 | −828 | −812 | −873 | −892 | 3.57×10¹³ |
| 300 | 3×10¹⁷ | −0.206 | −779 | −733 | −717 | −778 | −798 | 1.07×10¹⁴ |
| 300 | 10¹⁸ | −0.175 | −675 | −630 | −614 | −674 | −694 | 3.57×10¹⁴ |
| 300 | 3×10¹⁸ | −0.146 | −580 | −535 | −519 | −580 | −599 | 1.07×10¹⁵ |
| 300 | 10¹⁹ | −0.115 | −476 | −431 | −415 | −476 | −495 | 3.56×10¹⁵ |
| 300 | 3×10¹⁹ | −0.086 | −381 | −335 | −319 | −380 | −400 | 1.06×10¹⁶ |
| 300 | 10²⁰ | −0.053 | −275 | −228 | −213 | −274 | −293 | 3.48×10¹⁶ |
| 300 | 3×10²⁰ | −0.021 | −173 | −125 | −110 | −172 | −191 | 9.88×10¹⁶ |
| 300 | 10²¹ | +0.030 | −47 | −5 | −8 | −47 | −66 | 2.34×10¹⁷ |
| 600 | 10¹⁷ | −0.495 | −930 | −968 | −975 | −931 | −938 | 2.30×10¹³ |
| 600 | 3×10¹⁷ | −0.438 | −836 | −873 | −881 | −836 | −843 | 6.91×10¹³ |
| 600 | 10¹⁸ | −0.376 | −732 | −769 | −777 | −732 | −740 | 2.30×10¹⁴ |
| 600 | 3×10¹⁸ | −0.319 | −637 | −675 | −682 | −638 | −645 | 6.90×10¹⁴ |
| 600 | 10¹⁹ | −0.257 | −533 | −571 | −579 | −534 | −541 | 2.30×10¹⁵ |
| 600 | 3×10¹⁹ | −0.199 | −439 | −478 | −486 | −439 | −446 | 6.86×10¹⁵ |
| 600 | 10²⁰ | −0.136 | −335 | −378 | −387 | −336 | −342 | 2.25×10¹⁶ |
| 600 | 3×10²⁰ | −0.074 | −242 | −295 | −307 | −243 | −248 | 6.44×10¹⁶ |
| 600 | 10²¹ | +0.004 | −148 | −242 | −259 | −149 | −147 | 1.82×10¹⁷ |
| 900 | 10¹⁷ | −0.774 | −971 | −1054 | −1057 | −972 | −966 | 1.73×10¹³ |
| 900 | 3×10¹⁷ | −0.688 | −876 | −960 | −962 | −878 | −871 | 5.19×10¹³ |
| 900 | 10¹⁸ | −0.595 | −772 | −856 | −858 | −774 | −767 | 1.73×10¹⁴ |
| 900 | 3×10¹⁸ | −0.510 | −678 | −761 | −764 | −679 | −673 | 5.19×10¹⁴ |
| 900 | 10¹⁹ | −0.416 | −574 | −658 | −660 | −576 | −569 | 1.73×10¹⁵ |
| 900 | 3×10¹⁹ | −0.331 | −479 | −563 | −566 | −481 | −474 | 5.17×10¹⁵ |
| 900 | 10²⁰ | −0.236 | −376 | −461 | −464 | −378 | −370 | 1.71×10¹⁶ |
| 900 | 3×10²⁰ | −0.147 | −282 | −371 | −373 | −284 | −275 | 4.97×10¹⁶ |
| 900 | 10²¹ | −0.040 | −182 | −277 | −278 | −184 | −171 | 1.51×10¹⁷ |

With four different tenths of the k-points left out of the fit, the mean S at 300 K and 10¹⁹ electrons per cm³ is −475.6, −475.4, −475.7 and −475.6.

### Limits

The error bar on a Seebeck coefficient from the bands alone is its largest change when a tenth of the k-points is left out of the fit. That covers the sampling alone, and not the functional or the model. Two of the holes' bands meet within 0.1 eV of the edge. The series rounds such a crossing, which can move the mass by more than its error bar. No power factor is given for holes. The holes' conductivity mass is over 3 electron masses, so they would go only about an atomic spacing between collisions, and band transport doesn't describe them. No power factor is given for electrons. The electrons' conductivity mass is over 3 electron masses, so they would go only about an atomic spacing between collisions, and band transport doesn't describe them. The holes are so heavy that they may hop, and the Seebeck coefficient of a band then doesn't apply. The electrons are so heavy that they may hop, and the Seebeck coefficient of a band then doesn't apply. The bands are taken as rigid, and as they are at 0 K. Whether the crystal can be doped so far, or survives these temperatures, isn't decided here.
